# Simulated properties of LiAgH2O2, polymorph S10

The nominal charges in LiAgH2O2 are Li +1, Ag +1, H +1 and O -2. A structure search gave the polymorphs and their orderings their names. “The learned potential” is the interatomic potential of that search. Our DFT code, like VASP, is a plane-wave DFT code. These logs supplement a report on the compound, whose other calculations supply the inputs that aren't derived here.

S10, an ordered state, as relaxed in r²SCAN+rVV10 with no U, in fractional coordinates:
P-1; a 5.569, b 5.882, c 6.951, α 102.5, β 95.4, γ 90.0
Li 2i 0.588 0.687 0.608
Li 2i 0.912 0.133 0.391
Ag 2i 0.993 0.753 0.015
Ag 1e 0.500 0.500 0.000
Ag 1d 0.500 0.000 0.000
H 2i 0.403 0.127 0.681
H 2i 0.741 0.105 0.674
H 2i 0.099 0.528 0.313
H 2i 0.759 0.512 0.318
O 2i 0.592 0.561 0.315
O 2i 0.081 0.358 0.293
O 2i 0.908 0.155 0.677
O 2i 0.421 0.966 0.697
Li has 4 O at 1.90–2.01 Å; Ag has 2 O at 2.08–2.15 Å; H has 1 O at 0.97–0.98 Å.
By those neighbours, the Li polyhedra share corners and edges with one another and form sheets; no two Ag share an anion; no two H share an anion. All the bonds between cations and anions together form a three-dimensional network.

A calculation below may use another cell or other axes, or relax the structure again.

## Charges and bonding of LiAgH2O2 in polymorph S10

It is one ordered structure, in space group P-1.

Bader's analysis divides space at the surfaces across which the electron density has no gradient, so that each nucleus has a basin. The basins were found in the density of all electrons, rebuilt from the projector-augmented waves, with the weights of Yu and Trinkle in critic2. The smooth valence density was then added up in them, since a grid can't resolve the cusps at the nuclei.

The cell has 24 atoms, and these vectors in Å, which fix the axes x, y and z and all fractional coordinates: a₁ = (5.5691, 0.0059, 0.0050); a₂ = (-0.0084, 5.8816, -0.0090); a₃ = (-0.6589, -1.4951, 6.7564). The density is that of r²SCAN+rVV10 in VASP at 600 eV, on a 4×4×4 mesh of k-points, and is tabulated on a grid of 96×100×120 points.

```
       N       E                     dE             d eps       ncg     rms          rms(c)
DAV:   1    -0.192625231672E+03   -0.19263E+03   -0.30368E+00  8698   0.145E+01    0.258E+00
DAV:   2    -0.192593072191E+03    0.32159E-01   -0.20173E-01 10768   0.476E+00    0.148E+00
DAV:   3    -0.192590434395E+03    0.26378E-02   -0.33343E-02 10298   0.135E+00    0.540E-01
DAV:   4    -0.192589981109E+03    0.45329E-03   -0.48814E-03 10216   0.742E-01    0.179E-01
DAV:   5    -0.192590180282E+03   -0.19917E-03   -0.60818E-04 10768   0.231E-01    0.434E-02
DAV:   6    -0.192590209069E+03   -0.28787E-04   -0.73055E-05  9560   0.684E-02    0.237E-02
DAV:   7    -0.192590242367E+03   -0.33298E-04   -0.78836E-06  5224   0.387E-02    0.493E-03
DAV:   8    -0.192590242389E+03   -0.21966E-07   -0.46587E-06  4896   0.215E-02
   1 F= -.19259024E+03 E0= -.19259024E+03  d E =-.292564E-41
```

This is critic2's table, with the atoms in order of atomic number. Volumes are in bohr³, each of 0.14818 Å³. The last column has the valence electrons in each basin, and the columns cp, ncp and mult, which label the sites, aren't used. Nor are Pop and Lap, the sums of the whole density and its Laplacian, which the cusps spoil.

```
* Integrated atomic properties
# Integrable properties 1 to 4
# Id   cp   ncp   Name  Z   mult     Volume            Pop             Lap          electrons
  1    1    1      H    1   --   1.07467325E+01  3.71226911E-01 -8.93023865E-02  3.68901104E-01
  2    2    2      H    1   --   1.20508420E+01  3.95788958E-01  3.20115888E-02  3.93419590E-01
  3    3    3      H    1   --   1.06581009E+01  3.68809843E-01  2.03157407E-02  3.66448939E-01
  4    4    4      H    1   --   1.24720959E+01  4.01216592E-01 -3.10498077E-04  3.98844455E-01
  5    5    3      H    1   --   1.06581009E+01  3.68809843E-01  2.03157407E-02  3.66448939E-01
  6    6    4      H    1   --   1.24720959E+01  4.01216592E-01 -3.10498073E-04  3.98844455E-01
  7    7    2      H    1   --   1.20508420E+01  3.95788958E-01  3.20115888E-02  3.93419590E-01
  8    8    1      H    1   --   1.07467325E+01  3.71226911E-01 -8.93023865E-02  3.68901104E-01
  9    9    5      Li   3   --   2.03763925E+01  2.10708088E+00  2.29083675E-01  2.10728789E+00
  10   10   6      Li   3   --   2.02951168E+01  2.10822856E+00 -1.58100910E-02  2.10855407E+00
  11   11   6      Li   3   --   2.02951168E+01  2.10822856E+00 -1.58100910E-02  2.10855407E+00
  12   12   5      Li   3   --   2.03763925E+01  2.10708088E+00  2.29083675E-01  2.10728789E+00
  13   13   7      O    8   --   1.03288997E+02  9.33105300E+00  8.50262952E+00  7.30165741E+00
  14   14   8      O    8   --   1.02892071E+02  9.33343193E+00 -7.01663327E-01  7.32546377E+00
  15   15   9      O    8   --   1.01177928E+02  9.28346573E+00 -1.91229152E-01  7.29856576E+00
  16   16   10     O    8   --   1.00174889E+02  9.28407148E+00 -5.00762388E+01  7.31657559E+00
  17   17   7      O    8   --   1.03288997E+02  9.33105300E+00  8.50262947E+00  7.30165741E+00
  18   18   8      O    8   --   1.02892071E+02  9.33343193E+00 -7.01663327E-01  7.32546377E+00
  19   19   10     O    8   --   1.00174889E+02  9.28407148E+00 -5.00762387E+01  7.31657559E+00
  20   20   9      O    8   --   1.01177928E+02  9.28346573E+00 -1.91229152E-01  7.29856576E+00
  21   21   11     Ag   47  --   1.25977235E+02  4.51942065E+01  1.14935422E+01  1.85066957E+01
  22   22   12     Ag   47  --   1.26002334E+02  2.27330773E+02 -2.65998951E+01  1.84986924E+01
  23   23   11     Ag   47  --   1.25977235E+02  4.51942065E+01  1.14935422E+01  1.85066957E+01
  24   24   13     Ag   47  --   1.26865916E+02  2.27351348E+02  8.81938382E+01  1.85164790E+01
------------------------------------------------------------------------------------------------
  Sum                            1.49308905E+03  6.31039282E+02 -4.77488982E-09  1.44000000E+02
```

critic2 took 3.3 s, reading the grids included, with 16 threads (AMD EPYC).

The basins hold 144.000 of the cell's 144 valence electrons, and fill 221.25 of its 221.25 Å³. An atom's charge is the valence count that the calculation gives it, less the electrons N in its basin. Its radius is that of a sphere of the basin's volume.

| Site | Atoms | Fractional position | Valence | N | Charge (e) | Volume (Å³) | Radius (Å) |
| --- | --- | --- | --- | --- | --- | --- | --- |
| Li1 | 2 | 0.588 0.687 0.608 | 3 | 2.107 | +0.893 | 3.02 | 0.90 |
| Li2 | 2 | 0.912 0.133 0.391 | 3 | 2.109 | +0.891 | 3.01 | 0.90 |
| Ag1 | 2 | 0.993 0.753 0.015 | 19 | 18.507 | +0.493 | 18.67 | 1.65 |
| Ag2 | 1 | 0.500 0.500 0.000 | 19 | 18.499 | +0.501 | 18.67 | 1.65 |
| Ag3 | 1 | 0.500 0.000 0.000 | 19 | 18.517 | +0.483 | 18.80 | 1.65 |
| H1 | 2 | 0.403 0.127 0.681 | 1 | 0.369 | +0.631 | 1.59 | 0.72 |
| H2 | 2 | 0.741 0.105 0.674 | 1 | 0.393 | +0.607 | 1.79 | 0.75 |
| H3 | 2 | 0.099 0.528 0.313 | 1 | 0.366 | +0.634 | 1.58 | 0.72 |
| H4 | 2 | 0.759 0.512 0.318 | 1 | 0.399 | +0.601 | 1.85 | 0.76 |
| O1 | 2 | 0.592 0.561 0.315 | 6 | 7.302 | -1.302 | 15.31 | 1.54 |
| O2 | 2 | 0.081 0.358 0.293 | 6 | 7.325 | -1.325 | 15.25 | 1.54 |
| O3 | 2 | 0.908 0.155 0.677 | 6 | 7.299 | -1.299 | 14.99 | 1.53 |
| O4 | 2 | 0.421 0.966 0.697 | 6 | 7.317 | -1.317 | 14.84 | 1.52 |

For an error bar the charges were found again in r²SCAN with lighter settings: 500 eV, a 2×2×2 mesh, a grid of 80×90×96 points and no rVV10.

```
* Integrated atomic properties
# Integrable properties 1 to 4
# Id   cp   ncp   Name  Z   mult     Volume            Pop             Lap          electrons
  1    1    1      H    1   --   1.09841430E+01  3.64084715E-01 -1.21701175E+00  3.61776636E-01
  2    2    2      H    1   --   1.13937208E+01  3.74898071E-01  2.35422491E-01  3.72480341E-01
  3    3    3      H    1   --   1.10454683E+01  3.65048584E-01  2.21276399E-01  3.62698303E-01
  4    4    4      H    1   --   1.17754770E+01  3.78287758E-01  1.67231040E-02  3.75853089E-01
  5    5    3      H    1   --   1.10454683E+01  3.65048584E-01  2.21276399E-01  3.62698303E-01
  6    6    4      H    1   --   1.17754770E+01  3.78287758E-01  1.67231040E-02  3.75853089E-01
  7    7    2      H    1   --   1.13937208E+01  3.74898071E-01  2.35422491E-01  3.72480341E-01
  8    8    1      H    1   --   1.09841430E+01  3.64084715E-01 -1.21701175E+00  3.61776636E-01
  9    9    5      Li   3   --   2.04359371E+01  2.10735381E+00  2.35061247E+00  2.10701780E+00
  10   10   6      Li   3   --   2.03354290E+01  2.10811316E+00 -1.20975931E-01  2.10818130E+00
  11   11   6      Li   3   --   2.03354290E+01  2.10811316E+00 -1.20975931E-01  2.10818130E+00
  12   12   5      Li   3   --   2.04359371E+01  2.10735381E+00  2.35061247E+00  2.10701780E+00
  13   13   7      O    8   --   1.03871708E+02  9.29105612E+00  1.15868753E+01  7.32665610E+00
  14   14   8      O    8   --   1.02529167E+02  9.31536057E+00 -4.03168032E+00  7.33182158E+00
  15   15   9      O    8   --   1.01725021E+02  9.34602562E+00 -5.59117217E-01  7.32087790E+00
  16   16   10     O    8   --   9.99242978E+01  9.36338482E+00 -8.38621286E+01  7.32544196E+00
  17   17   7      O    8   --   1.03871708E+02  9.29105612E+00  1.15868753E+01  7.32665610E+00
  18   18   8      O    8   --   1.02529167E+02  9.31536057E+00 -4.03168032E+00  7.33182158E+00
  19   19   10     O    8   --   9.99242978E+01  9.36338482E+00 -8.38621286E+01  7.32544196E+00
  20   20   9      O    8   --   1.01725021E+02  9.34602562E+00 -5.59117217E-01  7.32087790E+00
  21   21   11     Ag   47  --   1.26040433E+02  4.45724122E+01 -2.98415522E+01  1.85031406E+01
  22   22   12     Ag   47  --   1.26039798E+02  3.49283615E+02 -5.43338490E+01  1.84950940E+01
  23   23   11     Ag   47  --   1.26040433E+02  4.45724122E+01 -2.98415522E+01  1.85031406E+01
  24   24   13     Ag   47  --   1.26927649E+02  3.49306104E+02  2.64776962E+02  1.85130148E+01
------------------------------------------------------------------------------------------------
  Sum                            1.49308905E+03  8.73761770E+02 -2.17636398E-09  1.44000000E+02
```

critic2 took 1.8 s, reading the grids included, with 16 threads (Intel(R) Xeon(R) Processor).

Then they were found with those settings in the hybrid HSE06.

```
       N       E                     dE             d eps       ncg     rms          rms(c)
DAV:   1    -0.124632982531E+03   -0.12463E+03   -0.12726E+00  1710   0.990E+00    0.113E+00
DAV:   2    -0.124651340856E+03   -0.18358E-01   -0.12705E-01  1968   0.411E+00    0.858E-01
DAV:   3    -0.124647288106E+03    0.40528E-02   -0.12604E-02  1730   0.126E+00    0.587E-01
DAV:   4    -0.124646024106E+03    0.12640E-02   -0.27342E-03  1306   0.586E-01    0.412E-01
DAV:   5    -0.124645596122E+03    0.42798E-03   -0.10238E-03   890   0.266E-01    0.299E-01
DAV:   6    -0.124645365235E+03    0.23089E-03   -0.44050E-04   802   0.215E-01    0.221E-01
DAV:   7    -0.124645262199E+03    0.10304E-03   -0.39872E-04   722   0.153E-01    0.163E-01
DAV:   8    -0.124645210753E+03    0.51446E-04   -0.16145E-04   688   0.170E-01    0.122E-01
DAV:   9    -0.124645194552E+03    0.16201E-04   -0.19487E-04   676   0.106E-01    0.889E-02
DAV:  10    -0.124645191511E+03    0.30407E-05   -0.98668E-05   682   0.109E-01    0.659E-02
DAV:  11    -0.124645193530E+03   -0.20189E-05   -0.81172E-05   682   0.754E-02    0.487E-02
DAV:  12    -0.124645197158E+03   -0.36276E-05   -0.50431E-05   664   0.695E-02    0.360E-02
DAV:  13    -0.124645200454E+03   -0.32963E-05   -0.33359E-05   664   0.510E-02    0.268E-02
DAV:  14    -0.124645203159E+03   -0.27052E-05   -0.21171E-05   664   0.432E-02
   1 F= -.12464520E+03 E0= -.12464520E+03  d E =-.108020E-16
```

```
* Integrated atomic properties
# Integrable properties 1 to 4
# Id   cp   ncp   Name  Z   mult     Volume            Pop             Lap          electrons
  1    1    1      H    1   --   1.07889902E+01  3.58881309E-01 -1.13807612E+00  3.56609271E-01
  2    2    2      H    1   --   1.12370142E+01  3.71082544E-01  4.26779424E-01  3.68690961E-01
  3    3    3      H    1   --   1.08543994E+01  3.59998063E-01  1.93532294E-01  3.57685398E-01
  4    4    4      H    1   --   1.16165000E+01  3.74561815E-01  4.70239771E-02  3.72155891E-01
  5    5    3      H    1   --   1.08543994E+01  3.59998065E-01  1.93532318E-01  3.57685402E-01
  6    6    4      H    1   --   1.16165000E+01  3.74561816E-01  4.70240256E-02  3.72155892E-01
  7    7    2      H    1   --   1.12370142E+01  3.71082544E-01  4.26779493E-01  3.68690965E-01
  8    8    1      H    1   --   1.07889902E+01  3.58881307E-01 -1.13807614E+00  3.56609268E-01
  9    9    5      Li   3   --   2.06373713E+01  2.11106880E+00  1.95727998E+00  2.11065561E+00
  10   10   6      Li   3   --   2.05388168E+01  2.11196414E+00 -1.53967138E-01  2.11194754E+00
  11   11   6      Li   3   --   2.05388168E+01  2.11196414E+00 -1.53967140E-01  2.11194753E+00
  12   12   5      Li   3   --   2.06373713E+01  2.11106880E+00  1.95728004E+00  2.11065561E+00
  13   13   7      O    8   --   1.04186553E+02  9.29985138E+00  1.75129483E+01  7.33530280E+00
  14   14   8      O    8   --   1.02844931E+02  9.32426339E+00 -3.21935595E+00  7.34058311E+00
  15   15   9      O    8   --   1.02012709E+02  9.35460646E+00 -4.84529039E-01  7.32930781E+00
  16   16   10     O    8   --   1.00223385E+02  9.37242633E+00 -8.03160565E+01  7.33434574E+00
  17   17   7      O    8   --   1.04186553E+02  9.29985137E+00  1.75130205E+01  7.33530281E+00
  18   18   8      O    8   --   1.02844932E+02  9.32426340E+00 -3.21935326E+00  7.34058314E+00
  19   19   10     O    8   --   1.00223385E+02  9.37242633E+00 -8.03160659E+01  7.33434575E+00
  20   20   9      O    8   --   1.02012711E+02  9.35460647E+00 -4.84528685E-01  7.32930784E+00
  21   21   11     Ag   47  --   1.25593316E+02  4.45601807E+01 -2.68329484E+01  1.84912502E+01
  22   22   12     Ag   47  --   1.25482487E+02  3.49271275E+02 -7.76845305E+01  1.84801184E+01
  23   23   11     Ag   47  --   1.25593323E+02  4.45601821E+01 -2.68329464E+01  1.84912504E+01
  24   24   13     Ag   47  --   1.26538583E+02  3.49298955E+02  2.61699201E+02  1.85028127E+01
------------------------------------------------------------------------------------------------
  Sum                            1.49308905E+03  8.73768001E+02 -2.01271178E-09  1.44000000E+02
```

The error bar is the root of the sum of the squares of the two changes in each element's mean. It covers the settings and the choice between these two functionals, and not the choice of how to divide space.

| Element | First run (e) | Lighter settings (e) | HSE06 (e) | ± |
| --- | --- | --- | --- | --- |
| Li | +0.892 | +0.892 | +0.889 | 0.004 |
| Ag | +0.493 | +0.496 | +0.509 | 0.013 |
| H | +0.618 | +0.632 | +0.636 | 0.014 |
| O | -1.311 | -1.326 | -1.335 | 0.018 |

Hirshfeld's rule divides space otherwise. It shares the density at each point among the atoms in proportion to their free, neutral densities, and usually gives smaller charges. Here it was applied to the smooth valence density of the first run.

```
* Integrated atomic properties
# Integrable properties 1 to 4
# Id   cp   ncp   Name  Z   mult     Volume            Pop             Lap          electrons
  1    1    1      H    1   --   2.76705434E+01  9.09673526E-01  1.70763391E+00  9.06591167E-01
  2    2    2      H    1   --   2.87341796E+01  9.05212001E-01  1.65317418E+00  9.02203280E-01
  3    3    3      H    1   --   2.80846484E+01  9.10082162E-01  1.69587780E+00  9.07001229E-01
  4    4    4      H    1   --   2.92124312E+01  9.06032222E-01  1.63749334E+00  9.02975770E-01
  5    5    3      H    1   --   2.80846484E+01  9.10082162E-01  1.69587780E+00  9.07001229E-01
  6    6    4      H    1   --   2.92124312E+01  9.06032222E-01  1.63749334E+00  9.02975770E-01
  7    7    2      H    1   --   2.87341796E+01  9.05212001E-01  1.65317418E+00  9.02203280E-01
  8    8    1      H    1   --   2.76705434E+01  9.09673526E-01  1.70763391E+00  9.06591167E-01
  9    9    5      Li   3   --   6.55555172E+01  2.85648599E+00  2.08374671E+00  2.84363173E+00
  10   10   6      Li   3   --   6.52282354E+01  2.85809441E+00  2.07488915E+00  2.84497469E+00
  11   11   6      Li   3   --   6.52282354E+01  2.85809441E+00  2.07488915E+00  2.84497469E+00
  12   12   5      Li   3   --   6.55555172E+01  2.85648599E+00  2.08374671E+00  2.84363173E+00
  13   13   7      O    8   --   6.01603867E+01  8.33846246E+00 -2.90387047E+00  6.31461002E+00
  14   14   8      O    8   --   6.03188520E+01  8.33898974E+00 -2.79078800E+00  6.33747917E+00
  15   15   9      O    8   --   5.94421345E+01  8.29404774E+00 -2.87903420E+00  6.31499849E+00
  16   16   10     O    8   --   5.94643660E+01  8.29358386E+00 -2.79175235E+00  6.33253525E+00
  17   17   7      O    8   --   6.01603867E+01  8.33846246E+00 -2.90387047E+00  6.31461002E+00
  18   18   8      O    8   --   6.03188520E+01  8.33898974E+00 -2.79078800E+00  6.33747917E+00
  19   19   10     O    8   --   5.94643660E+01  8.29358386E+00 -2.79175235E+00  6.33253525E+00
  20   20   9      O    8   --   5.94421345E+01  8.29404774E+00 -2.87903420E+00  6.31499849E+00
  21   21   11     Ag   47  --   1.31138313E+02  4.53814807E+01  2.83097117E-01  1.86964566E+01
  22   22   12     Ag   47  --   1.32076573E+02  2.27527721E+02  2.80135145E-01  1.86975272E+01
  23   23   11     Ag   47  --   1.31138313E+02  4.53814807E+01  2.83097117E-01  1.86964566E+01
  24   24   13     Ag   47  --   1.30993264E+02  2.27527272E+02  1.78930489E-01  1.86955580E+01
------------------------------------------------------------------------------------------------
  Sum                            1.49308905E+03  6.31039282E+02 -2.96799677E-09  1.44000000E+02
```

critic2 took 16.5 s, reading the grids included, with 16 threads (AMD EPYC).

| Element | Valence | Mean N | Hirshfeld charge (e) | Bader charge (e) |
| --- | --- | --- | --- | --- |
| Li | 3 | 2.844 | +0.156 | +0.892 |
| Ag | 19 | 18.697 | +0.303 | +0.493 |
| H | 1 | 0.905 | +0.095 | +0.618 |
| O | 6 | 6.325 | -0.325 | -1.311 |

The nominal charges are oxidation states that were assumed with the composition, and not calculated, so they need not be this structure's. Against them the mean Bader charges are Li +0.89 for +1 (89%), Ag +0.49 for +1 (49%), H +0.62 for +1 (62%) and O -1.31 for -2 (66%).

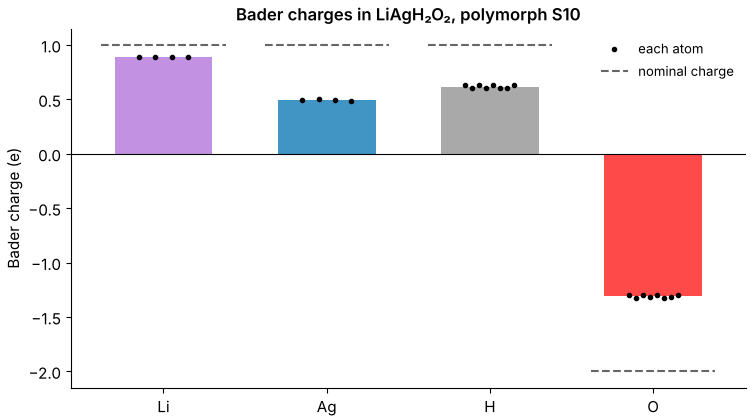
The Bader charge of each atom (dots) and each element's mean (bars), with the assumed nominal charges (dashed).

Neighbours are pairs with no third atom in the sphere that they span, and within 1.2 times either atom's nearest distance, with each distance scaled by the two covalent radii. A contact with under a fifth of the density of the densest one between the same elements is left out, as is one whose line dips twice. Along each pair's straight line the density of all electrons was interpolated, and its least value found. That lies close to the bond critical point of an unbent bond. It is low where closed shells touch, and higher where electrons are shared. Its place divides the distance into two radii.

| Pair | Distance (Å) | In the cell | Least density (e/Å³) | First radius (Å) | Second radius (Å) |
| --- | --- | --- | --- | --- | --- |
| H4–O1 | 0.972 | 2 | 2.415 | 0.19 | 0.78 |
| H2–O3 | 0.973 | 2 | 2.412 | 0.19 | 0.78 |
| H3–O2 | 0.980 | 2 | 2.341 | 0.19 | 0.79 |
| H1–O4 | 0.981 | 2 | 2.332 | 0.19 | 0.79 |
| Ag3–O4 | 2.077 | 2 | 0.637 | 1.08 | 1.00 |
| Ag1–O2 | 2.101 | 2 | 0.603 | 1.09 | 1.01 |
| Ag1–O3 | 2.108 | 2 | 0.589 | 1.10 | 1.01 |
| Ag2–O1 | 2.151 | 2 | 0.534 | 1.12 | 1.03 |
| Li2–O2 | 1.897 | 2 | 0.217 | 0.72 | 1.18 |
| Li1–O4 | 1.899 | 2 | 0.215 | 0.72 | 1.18 |
| Li1–O2 | 1.945 | 2 | 0.204 | 0.72 | 1.23 |
| Li2–O4 | 1.947 | 2 | 0.203 | 0.72 | 1.23 |
| Li2–O3 | 1.961 | 2 | 0.196 | 0.73 | 1.24 |
| Li1–O1 | 1.968 | 2 | 0.193 | 0.73 | 1.24 |
| Li2–O3 | 1.969 | 2 | 0.184 | 0.75 | 1.22 |
| Li1–O1 | 2.012 | 2 | 0.165 | 0.74 | 1.27 |
| Ag1–Ag1 | 2.935 | 1 | 0.183 | 1.47 | 1.47 |
| Ag2–Ag3 | 2.941 | 2 | 0.181 | 1.47 | 1.47 |
| Ag1–Ag1 | 2.965 | 1 | 0.174 | 1.48 | 1.48 |
| Ag1–Ag2 | 3.102 | 2 | 0.134 | 1.55 | 1.55 |
| Ag1–Ag3 | 3.110 | 2 | 0.133 | 1.55 | 1.55 |
| Ag1–Ag2 | 3.192 | 2 | 0.116 | 1.60 | 1.60 |
| Ag1–Ag3 | 3.198 | 2 | 0.116 | 1.60 | 1.60 |
| Li1–Li1 | 2.522 | 1 | 0.076 | 1.26 | 1.26 |

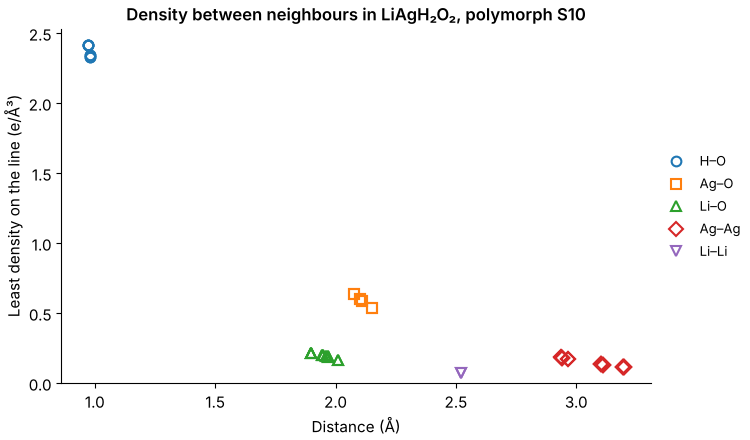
The least electron density on the straight line between each pair of neighbours, against their distance.

This is the density in e/Å³ along the densest contact of each pair of elements, against the share of the way from the first atom to the second.

| Share | H–O, 0.97 Å | Ag–O, 2.08 Å | Li–O, 1.90 Å | Ag–Ag, 2.94 Å | Li–Li, 2.52 Å |
| --- | --- | --- | --- | --- | --- |
| 0.15 | 2.45 | 27.4 | 4.43 | 14.3 | 1.75 |
| 0.20 | 2.42 | 15.9 | 1.75 | 6.79 | 0.55 |
| 0.25 | 2.46 | 9.81 | 0.741 | 2.77 | 0.2 |
| 0.30 | 2.57 | 5.18 | 0.359 | 1.18 | 0.102 |
| 0.35 | 2.75 | 2.61 | 0.232 | 0.562 | 0.079 |
| 0.40 | 3 | 1.38 | 0.224 | 0.312 | 0.0758 |
| 0.45 | 3.33 | 0.842 | 0.284 | 0.212 | 0.0767 |
| 0.50 | 3.74 | 0.653 | 0.405 | 0.183 | 0.0773 |
| 0.55 | 4.24 | 0.663 | 0.605 | 0.212 | 0.0767 |
| 0.60 | 4.82 | 0.832 | 0.931 | 0.312 | 0.0758 |
| 0.65 | 5.47 | 1.19 | 1.45 | 0.562 | 0.079 |
| 0.70 | 6.27 | 1.79 | 2.25 | 1.18 | 0.102 |
| 0.75 | 7.8 | 2.77 | 3.46 | 2.77 | 0.2 |
| 0.80 | 12.8 | 4.23 | 5.1 | 6.79 | 0.55 |
| 0.85 | 33.5 | 6.12 | 7.15 | 14.3 | 1.75 |

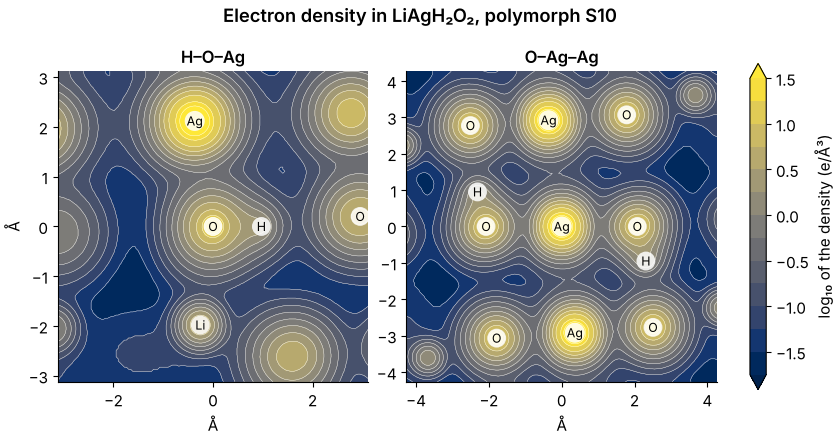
The density of all electrons in planes through H–O–Ag and O–Ag–Ag, with contours a quarter of a decade apart. Atoms within 0.35 Å of a plane are labelled.

The electron localisation function, ELF, is near 1 where electrons pair, 0.5 in a uniform gas, and near 0 between closed shells. It was found from the smooth valence orbitals on a grid of 36×36×42 points, so it is only qualitative near a nucleus, and means nothing inside the cores. These are its values along the same lines.

| Share | H–O | Ag–O | Li–O | Ag–Ag | Li–Li |
| --- | --- | --- | --- | --- | --- |
| 0.25 | 0.96 | 0.59 | 0.54 | 0.53 | 0.08 |
| 0.30 | 0.95 | 0.54 | 0.11 | 0.40 | 0.02 |
| 0.35 | 0.93 | 0.41 | 0.00 | 0.29 | 0.02 |
| 0.40 | 0.91 | 0.26 | 0.06 | 0.21 | 0.03 |
| 0.45 | 0.88 | 0.15 | 0.27 | 0.14 | 0.04 |
| 0.50 | 0.84 | 0.14 | 0.59 | 0.11 | 0.04 |
| 0.55 | 0.78 | 0.27 | 0.79 | 0.14 | 0.04 |
| 0.60 | 0.71 | 0.55 | 0.85 | 0.21 | 0.03 |
| 0.65 | 0.62 | 0.77 | 0.87 | 0.29 | 0.02 |
| 0.70 | 0.52 | 0.83 | 0.87 | 0.40 | 0.02 |
| 0.75 | 0.41 | 0.83 | 0.85 | 0.53 | 0.08 |

| Pair | Mean ELF where the density is least |
| --- | --- |
| H–O | 0.97 |
| Ag–O | 0.17 |
| Li–O | 0.02 |
| Ag–Ag | 0.10 |
| Li–Li | 0.03 |

Its maxima above 0.6 that lie over 0.45 Å from every nucleus mark bonding pairs, lone pairs, or the closed outer shell of an anion or a cation. One this close to a heavy atom can lie inside its core. In a void with almost no density the function is unreliable. Those over 0.5 Å beyond the nearest atom's covalent radius aren't listed. This is the highest beside each site.

| Nearest site | ELF | Fractional position | Distance (Å) | Next nearest | Its distance (Å) |
| --- | --- | --- | --- | --- | --- |
| O1 | 0.89 | 0.528 0.500 0.357 | 0.64 | H4 | 1.35 |
| O3 | 0.89 | 0.028 0.917 0.357 | 0.58 | H2 | 1.33 |
| O2 | 0.89 | 0.000 0.667 0.667 | 0.59 | H3 | 1.31 |
| O4 | 0.89 | 0.500 0.083 0.357 | 0.63 | H1 | 1.33 |
| Ag3 | 0.63 | 0.444 0.972 0.048 | 0.52 | O4 | 1.82 |
| Ag1 | 0.63 | 0.056 0.194 0.929 | 0.54 | O3 | 1.83 |
| Ag2 | 0.63 | 0.472 0.556 0.952 | 0.53 | O1 | 1.84 |

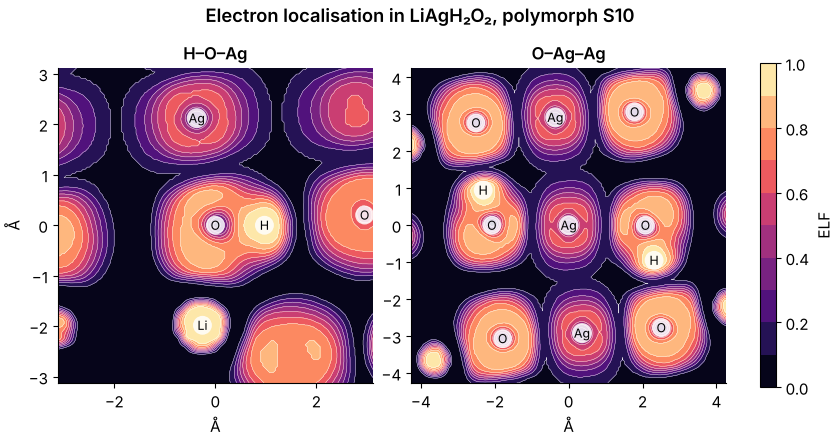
The electron localisation function of the valence electrons in planes through H–O–Ag and O–Ag–Ag. Atoms within 0.35 Å of a plane are labelled, and values inside their cores mean nothing. Any specks or ragged edges where the density is low are numerical noise.

VASP averages an electron's electrostatic energy in the smooth density over a small sphere round each nucleus. Between atoms of one element, a lower energy tends to bind the core electrons more tightly. It isn't a core level, which also feels exchange and correlation, and the true shape of the atom's own shells inside its sphere. So calculated core levels can split by more or less. These are VASP's values in eV, with the atoms in order of atomic number.

```
 average (electrostatic) potential at core
       1 -36.0621       2 -36.2454       3 -36.0845       4 -36.2447       5 -36.0845
       6 -36.2448       7 -36.2454       8 -36.0621       9 -40.7611      10 -40.6613
      11 -40.6613      12 -40.7611      13-121.1178      14-121.1334      15-121.1369
      16-121.1459      17-121.1178      18-121.1334      19-121.1459      20-121.1369
      21 -96.3180      22 -96.2422      23 -96.3180      24 -96.3916
```

| Site | Energy at the core (eV) | Below the element's mean (eV) | Madelung potential of the Bader charges (V) | Of the nominal charges (V) |
| --- | --- | --- | --- | --- |
| Li1 | -40.761 | +0.05 | -11.68 | -16.28 |
| Li2 | -40.661 | -0.05 | -11.84 | -16.54 |
| Ag1 | -96.318 | 0.00 | -4.48 | -7.12 |
| Ag2 | -96.242 | -0.08 | -4.33 | -6.64 |
| Ag3 | -96.392 | +0.07 | -4.55 | -7.52 |
| H1 | -36.062 | -0.10 | -14.80 | -23.51 |
| H2 | -36.245 | +0.09 | -14.12 | -23.24 |
| H3 | -36.084 | -0.07 | -14.73 | -23.19 |
| H4 | -36.245 | +0.09 | -13.94 | -22.86 |
| O1 | -121.118 | -0.02 | +17.38 | +26.15 |
| O2 | -121.133 | 0.00 | +17.81 | +26.21 |
| O3 | -121.137 | 0.00 | +17.35 | +25.98 |
| O4 | -121.146 | +0.01 | +17.64 | +25.99 |

The Madelung potentials are Ewald sums over point charges at the other nuclei. A higher one binds electrons more tightly, but it leaves out the atom's own charge and the shapes of its neighbours, so it need not follow small shifts. Their energy, E = ½ Σ qV, is -6.37 eV per atom with the Bader charges and -14.52 with the nominal ones.

## Thermal expansion and heat capacity of polymorph S10

The phonons here are calculated in the learned interatomic potential that was used for the structure search.

A harmonic crystal doesn't expand. A real one does because its frequencies change with strain, so that straining it can lower the phonons' free energy at the cost of some elastic energy. Two routes are taken. The first expands to first order about the static structure, which gives every direction. The second finds the least of the free energy over several volumes, which also gives the bulk modulus against temperature, but it keeps the static shape of the cell at each volume. Neither includes the change of frequency that the phonons' own amplitudes bring.

### Polymorph S10

The structure (P-1, 24 atoms) was taken from DFT and relaxed again in the learned potential, since phonons need a structure at rest in the forces that are used. Its volume went from 9.219 to 9.387 Å³ per atom, a change of 1.8%, and the furthest that an atom moved within the cell was 0.053 Å. The conventional cell is then a = 5.665, b = 5.927 and c = 6.909 Å, with α = 102.5°, β = 95.6° and γ = 90.1°.

The force constants come from moving each of the 24 atoms of the primitive cell by ±0.02 Å along three axes, in a supercell of 552 atoms whose shortest repeat is 18.3 Å. On a mesh of 10×10×8 wave vectors, which avoids Γ, the frequencies reach 111.69 THz and average 23.73 THz. The lowest is 0.31 THz, so none is imaginary.

The mesh's modes are spread as follows, per atom of the crystal. Each mode is divided among the elements by their shares of its kinetic energy.

| Frequency (THz) | All | H | Li | O | Ag |
| --- | --- | --- | --- | --- | --- |
| 0.00 to 3.72 | 0.5357 | 0.0046 | 0.0106 | 0.0716 | 0.4489 |
| 3.72 to 7.45 | 0.3813 | 0.0221 | 0.0493 | 0.2952 | 0.0147 |
| 7.45 to 11.17 | 0.3434 | 0.0175 | 0.0769 | 0.2440 | 0.0050 |
| 11.17 to 14.89 | 0.4513 | 0.0150 | 0.2083 | 0.2154 | 0.0125 |
| 14.89 to 18.62 | 0.2883 | 0.0146 | 0.1331 | 0.1222 | 0.0184 |
| 18.62 to 22.34 | 0.1667 | 0.1375 | 0.0161 | 0.0129 | 0.0002 |
| 26.06 to 29.79 | 0.3333 | 0.3166 | 0.0042 | 0.0123 | 0.0003 |
| 29.79 to 33.51 | 0.1667 | 0.1584 | 0.0015 | 0.0066 | 0.0001 |
| 104.25 to 107.98 | 0.1667 | 0.1565 | 0.0000 | 0.0102 | 0.0000 |
| 107.98 to 111.70 | 0.1667 | 0.1571 | 0.0000 | 0.0096 | 0.0000 |

#### Heat capacity and entropy

With x = hν/kT, a mode adds k·x²eˣ/(eˣ − 1)² to the heat capacity, k[x/(eˣ − 1) − ln(1 − e⁻ˣ)] to the entropy, and hν/2 + kT ln(1 − e⁻ˣ) to the free energy. These are averaged over the mesh, and given per atom. The mean square frequency is 1544.49 THz², which corresponds to a Debye temperature of (h/k)·√(5⟨ν²⟩/3) = 2435 K.

| T (K) | Free energy (meV) | Energy (meV) | Entropy (k) | Cv (k) | Cv (J/(g K)) |
| --- | --- | --- | --- | --- | --- |
| 0 | 147.19 | 147.19 | 0.0000 | 0.0000 | 0.0000 |
| 30 | 147.13 | 147.35 | 0.0852 | 0.2035 | 0.0682 |
| 40 | 147.03 | 147.57 | 0.1593 | 0.3146 | 0.1055 |
| 50 | 146.85 | 147.89 | 0.2403 | 0.4137 | 0.1387 |
| 75 | 146.11 | 149.02 | 0.4498 | 0.6285 | 0.2107 |
| 100 | 144.92 | 150.58 | 0.6573 | 0.8208 | 0.2751 |
| 125 | 143.28 | 152.54 | 0.8599 | 0.9994 | 0.3350 |
| 150 | 141.22 | 154.88 | 1.0569 | 1.1634 | 0.3900 |
| 200 | 135.85 | 160.52 | 1.4314 | 1.4439 | 0.4840 |
| 250 | 128.92 | 167.24 | 1.7786 | 1.6676 | 0.5590 |
| 300 | 120.56 | 174.82 | 2.0990 | 1.8450 | 0.6185 |
| 350 | 110.87 | 183.08 | 2.3944 | 1.9857 | 0.6656 |
| 400 | 99.96 | 191.89 | 2.6671 | 2.0974 | 0.7031 |
| 450 | 87.91 | 201.13 | 2.9195 | 2.1866 | 0.7330 |
| 500 | 74.82 | 210.71 | 3.1537 | 2.2585 | 0.7571 |
| 600 | 45.79 | 230.66 | 3.5756 | 2.3662 | 0.7932 |
| 700 | 13.35 | 251.40 | 3.9464 | 2.4433 | 0.8190 |
| 800 | −22.11 | 272.72 | 4.2767 | 2.5028 | 0.8390 |
| 900 | −60.27 | 294.51 | 4.5744 | 2.5518 | 0.8554 |
| 1000 | −100.87 | 316.68 | 4.8455 | 2.5937 | 0.8694 |

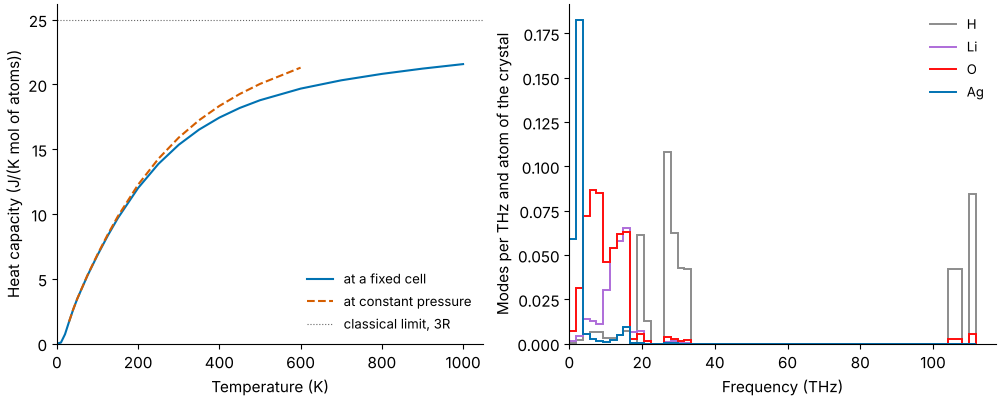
The lattice's heat capacity in S10 (left), and the density of the phonons from which it comes, divided among the elements by their shares of each mode's kinetic energy (right). The curve at constant pressure ends before the strain from warming passes 1.7% in the mean or 3% in one direction.

#### Stiffness

The cell was strained by ±0.6% in each of the six Voigt directions, with shears as engineering strains, and its atoms were relaxed each time. x, y and z are the Cartesian axes in which the conventional cell's unit vectors are a = (1.000, 0.000, 0.000), b = (−0.002, 1.000, 0.000), c = (−0.098, −0.217, 0.971). Stresses are in GPa, and positive in tension.

| Strain | xx | yy | zz | yz | xz | xy | Energy (meV/atom) | Largest shift (Å) |
| --- | --- | --- | --- | --- | --- | --- | --- | --- |
| +xx | 0.346 | 0.051 | 0.138 | −0.007 | 0.025 | 0.005 | 0.062 | 0.011 |
| −xx | −0.370 | −0.060 | −0.143 | 0.005 | −0.025 | −0.005 | 0.065 | 0.010 |
| +yy | 0.052 | 0.471 | 0.135 | −0.010 | −0.006 | −0.001 | 0.085 | 0.011 |
| −yy | −0.057 | −0.511 | −0.140 | 0.010 | 0.005 | 0.000 | 0.089 | 0.011 |
| +zz | 0.134 | 0.134 | 0.921 | −0.001 | 0.048 | 0.002 | 0.164 | 0.014 |
| −zz | −0.147 | −0.142 | −0.969 | 0.000 | −0.053 | −0.002 | 0.170 | 0.014 |
| +yz | −0.007 | −0.010 | −0.001 | 0.102 | −0.001 | −0.004 | 0.019 | 0.006 |
| −yz | 0.006 | 0.009 | 0.000 | −0.103 | 0.001 | 0.004 | 0.019 | 0.006 |
| +xz | 0.026 | −0.006 | 0.051 | −0.001 | 0.068 | −0.004 | 0.013 | 0.007 |
| −xz | −0.025 | 0.005 | −0.051 | 0.000 | −0.067 | 0.004 | 0.013 | 0.007 |
| +xy | 0.003 | −0.002 | 0.002 | −0.005 | −0.003 | 0.076 | 0.014 | 0.011 |
| −xy | −0.008 | 0.000 | −0.003 | 0.004 | 0.004 | −0.076 | 0.014 | 0.011 |

Each column of the stiffness is the difference between two such stresses over 0.012. So C₁₁ = (0.346 − (−0.370))/0.012 = 59.7 GPa. Making the matrix symmetric and giving it the relaxed structure's symmetry changes no entry by more than 0.1 GPa.

| C (GPa) | xx | yy | zz | yz | xz | xy |
| --- | --- | --- | --- | --- | --- | --- |
| xx | 59.7 | 9.1 | 23.4 | −1.0 | 4.2 | 0.9 |
| yy | 9.1 | 81.8 | 23.0 | −1.6 | −0.9 | −0.1 |
| zz | 23.4 | 23.0 | 157.5 | −0.1 | 8.5 | 0.4 |
| yz | −1.0 | −1.6 | −0.1 | 17.1 | −0.1 | −0.7 |
| xz | 4.2 | −0.9 | 8.5 | −0.1 | 11.2 | −0.6 |
| xy | 0.9 | −0.1 | 0.4 | −0.7 | −0.6 | 12.7 |

Its least eigenvalue is 10.3 GPa, so it resists every strain. Its inverse is the compliance S, and one over the sum of S's upper left nine entries is the static bulk modulus under even pressure, 36.5 GPa.

#### Grüneisen parameters

The force constants were calculated again in each of the twelve strained cells. A mode with eigenvector e and angular frequency ω then has γᵢ = −⟨e|∂D/∂εᵢ|e⟩/(2ω²) = −∂ln ω/∂εᵢ, where D is the dynamical matrix, and its volume parameter is the mean of γ along x, y and z. The optical modes at Γ are these. Modes within 0.005 THz share their mean. No separate long-range electric term is added to the phonons, so the splitting of longitudinal from transverse optical modes is missing at Γ and rough near it.

| Mode | THz | Mostly | γ xx | γ yy | γ zz | γ volume |
| --- | --- | --- | --- | --- | --- | --- |
| 4 | 1.61 | Ag 92% | 4.50 | 1.39 | 0.08 | 1.99 |
| 5 | 1.90 | Ag 92% | 3.15 | −0.01 | 0.29 | 1.14 |
| 6 | 1.93 | Ag 97% | 4.04 | 0.21 | 0.22 | 1.49 |
| 7 | 2.07 | Ag 83% | 2.08 | 0.66 | 3.09 | 1.94 |
| 8 | 2.46 | Ag 94% | 3.82 | 1.25 | 1.04 | 2.04 |
| 9 | 2.73 | Ag 77% | 0.84 | −0.15 | 2.19 | 0.96 |
| 10 | 2.73 | Ag 67% | 0.95 | 0.49 | 3.01 | 1.48 |
| 11 | 3.38 | Ag 91% | 0.45 | 5.42 | 0.56 | 2.14 |
| 12 | 3.44 | Ag 96% | 0.37 | 5.59 | 0.30 | 2.09 |
| 13 | 3.61 | O 53% | −0.26 | 0.06 | −0.14 | −0.12 |
| 14 | 3.73 | O 64% | 2.70 | 2.65 | 1.41 | 2.25 |
| 15 | 3.84 | O 51% | −0.14 | −0.06 | 0.07 | −0.04 |
| 16 | 4.12 | O 79% | 0.23 | −0.40 | −0.66 | −0.28 |
| 17 | 4.81 | O 85% | 1.96 | 2.73 | 0.86 | 1.85 |
| 18 | 4.99 | O 78% | 1.92 | 1.85 | 0.15 | 1.31 |
| 19 | 5.47 | O 79% | 0.93 | 0.47 | −0.44 | 0.32 |
| 20 | 6.44 | O 80% | 0.89 | 1.13 | 0.75 | 0.92 |
| 21 | 7.23 | O 81% | 1.52 | 0.87 | 0.09 | 0.83 |
| 22 | 7.50 | O 84% | 1.37 | 3.05 | −0.12 | 1.44 |
| 23 | 7.91 | O 87% | 1.24 | 0.45 | 0.28 | 0.66 |
| 24 | 8.01 | O 69% | 1.41 | 1.29 | 0.64 | 1.11 |
| 25 | 8.66 | O 77% | 0.45 | 1.93 | 0.74 | 1.04 |
| 26 | 9.40 | O 84% | 0.66 | 2.72 | 0.49 | 1.29 |
| 27 | 9.59 | O 85% | 1.30 | 1.16 | 0.71 | 1.06 |
| 28 | 9.79 | O 83% | 0.60 | 2.86 | 0.65 | 1.37 |
| 29 | 10.96 | Li 81% | 0.78 | 1.35 | 2.77 | 1.63 |
| 30 | 11.11 | O 50% | 0.84 | 0.47 | 1.83 | 1.04 |
| 31 | 11.56 | Li 78% | 0.69 | 1.05 | 2.00 | 1.25 |
| 32 | 11.93 | Li 72% | 1.01 | 0.69 | 1.31 | 1.00 |
| 33 | 12.10 | O 89% | 0.27 | 0.05 | 4.04 | 1.45 |
| 34 | 12.68 | Li 51% | 0.63 | 0.45 | 1.77 | 0.95 |
| 35 | 12.81 | O 79% | 0.39 | 0.63 | 1.64 | 0.89 |
| 36 | 12.86 | Li 47% | 0.80 | 0.51 | 2.15 | 1.15 |
| 37 | 13.22 | Li 61% | 0.66 | 0.95 | 1.73 | 1.11 |
| 38 | 13.59 | O 54% | 0.53 | 0.39 | 3.33 | 1.42 |
| 39 | 13.71 | Li 50% | 0.61 | 0.53 | 1.86 | 1.00 |
| 40 | 14.00 | Li 63% | 1.31 | 1.02 | 1.23 | 1.19 |
| 41 | 14.63 | O 74% | 0.44 | 0.43 | 1.69 | 0.85 |
| 42 | 14.81 | Li 52% | 0.62 | 0.88 | 1.97 | 1.16 |
| 43 | 15.10 | O 58% | 0.47 | 0.32 | 2.24 | 1.01 |
| 44 | 15.32 | O 56% | 0.59 | 0.37 | 1.88 | 0.95 |
| 45 | 15.56 | O 73% | 0.39 | 0.34 | 1.65 | 0.79 |
| 46 | 15.59 | Li 51% | 0.78 | 0.58 | 2.49 | 1.28 |
| 47 | 15.84 | Li 72% | 0.94 | 0.96 | 1.44 | 1.11 |
| 48 | 16.84 | Li 77% | 0.79 | 0.82 | 1.43 | 1.01 |
| 49 | 19.62 | H 84% | 1.90 | 1.67 | 0.70 | 1.42 |
| 50 | 19.63 | H 86% | 2.20 | 2.02 | 0.82 | 1.68 |
| 51 | 20.23 | H 82% | 1.10 | 1.11 | 0.44 | 0.88 |
| 52 | 20.46 | H 86% | 2.48 | 2.24 | 1.00 | 1.91 |
| 53 | 26.18 | H 96% | 0.53 | 1.84 | −0.24 | 0.71 |
| 54 | 26.83 | H 95% | 0.59 | 1.17 | −0.19 | 0.53 |
| 55 | 26.98 | H 95% | 0.49 | 1.25 | −0.18 | 0.52 |
| 56 | 27.33 | H 95% | 0.67 | 0.75 | −0.31 | 0.37 |
| 57 | 27.63 | H 96% | 1.18 | 2.31 | −0.05 | 1.14 |
| 58 | 28.14 | H 96% | 1.03 | 2.14 | 0.04 | 1.07 |
| 59 | 28.20 | H 95% | 0.92 | 0.45 | 0.01 | 0.46 |
| 60 | 29.08 | H 93% | 0.92 | 0.42 | 0.01 | 0.45 |
| 61 | 30.73 | H 97% | 0.22 | 1.44 | −0.08 | 0.53 |
| 62 | 31.20 | H 96% | 0.15 | 1.40 | −0.03 | 0.51 |
| 63 | 31.95 | H 94% | 0.36 | 1.08 | 0.04 | 0.50 |
| 64 | 32.35 | H 95% | 0.52 | 1.19 | 0.06 | 0.59 |
| 65 | 105.79 | H 94% | −0.21 | −0.66 | 0.12 | −0.25 |
| 66 | 105.81 | H 94% | −0.21 | −0.65 | 0.11 | −0.25 |
| 67 | 106.18 | H 94% | −0.14 | −0.60 | 0.08 | −0.22 |
| 68 | 106.21 | H 94% | −0.15 | −0.60 | 0.07 | −0.22 |
| 69 | 111.42 | H 94% | −0.25 | −0.20 | 0.04 | −0.14 |
| 70 | 111.43 | H 94% | −0.24 | −0.20 | 0.04 | −0.13 |
| 71 | 111.46 | H 94% | −0.25 | −0.19 | 0.03 | −0.14 |
| 72 | 111.57 | H 94% | −0.25 | −0.20 | 0.04 | −0.13 |

Over the whole mesh, with the branches numbered by frequency at each wave vector:

| Branch | Range (THz) | Mean γ | Its standard deviation | Heat capacity at 300 K (k) | Mostly |
| --- | --- | --- | --- | --- | --- |
| 1 | 0.31 to 1.78 | 1.49 | 0.48 | 0.996 | Ag 86% |
| 2 | 0.36 to 1.87 | 1.48 | 0.42 | 0.995 | Ag 88% |
| 3 | 0.51 to 2.14 | 1.59 | 0.38 | 0.993 | Ag 89% |
| 4 | 1.40 to 2.22 | 1.64 | 0.29 | 0.992 | Ag 93% |
| 5 | 1.73 to 2.35 | 1.49 | 0.35 | 0.991 | Ag 91% |
| 6 | 1.85 to 2.58 | 1.55 | 0.32 | 0.990 | Ag 89% |
| 7 | 1.94 to 2.67 | 1.68 | 0.28 | 0.988 | Ag 87% |
| 8 | 2.13 to 2.86 | 1.52 | 0.32 | 0.986 | Ag 81% |
| 9 | 2.35 to 2.94 | 1.35 | 0.31 | 0.985 | Ag 78% |
| 10 | 2.65 to 3.19 | 1.44 | 0.32 | 0.982 | Ag 77% |
| 11 | 2.83 to 3.42 | 1.81 | 0.42 | 0.979 | Ag 83% |
| 12 | 2.89 to 3.45 | 1.90 | 0.31 | 0.978 | Ag 87% |
| 13 | 3.03 to 5.03 | 1.44 | 0.50 | 0.970 | O 49% |
| 14 | 3.40 to 5.30 | 1.38 | 0.56 | 0.964 | O 61% |
| 15 | 3.74 to 5.54 | 1.34 | 0.47 | 0.954 | O 75% |
| 16 | 4.20 to 5.94 | 1.15 | 0.50 | 0.947 | O 75% |
| 17 | 4.61 to 6.10 | 1.11 | 0.46 | 0.941 | O 76% |
| 18 | 5.00 to 6.29 | 1.16 | 0.40 | 0.934 | O 78% |
| 19 | 5.46 to 6.61 | 0.91 | 0.36 | 0.927 | O 80% |
| 20 | 6.12 to 6.81 | 0.97 | 0.22 | 0.914 | O 81% |
| 21 | 6.62 to 7.27 | 0.95 | 0.32 | 0.903 | O 81% |
| 22 | 6.88 to 7.66 | 0.95 | 0.31 | 0.896 | O 80% |
| 23 | 7.27 to 8.01 | 0.88 | 0.17 | 0.884 | O 82% |
| 24 | 7.50 to 8.29 | 0.88 | 0.16 | 0.877 | O 81% |
| 25 | 7.97 to 8.83 | 0.89 | 0.12 | 0.861 | O 80% |
| 26 | 8.34 to 9.49 | 1.04 | 0.20 | 0.846 | O 82% |
| 27 | 8.65 to 9.73 | 1.11 | 0.20 | 0.835 | O 85% |
| 28 | 8.86 to 9.92 | 1.15 | 0.18 | 0.828 | O 85% |
| 29 | 10.21 to 10.96 | 1.23 | 0.24 | 0.789 | Li 48% |
| 30 | 10.77 to 11.31 | 1.46 | 0.21 | 0.779 | Li 64% |
| 31 | 11.04 to 11.56 | 1.19 | 0.09 | 0.768 | Li 58% |
| 32 | 11.27 to 11.92 | 1.22 | 0.07 | 0.758 | Li 69% |
| 33 | 12.01 to 12.41 | 1.57 | 0.16 | 0.735 | O 61% |
| 34 | 12.35 to 12.88 | 1.05 | 0.13 | 0.720 | O 59% |
| 35 | 12.57 to 13.19 | 1.02 | 0.09 | 0.711 | O 51% |
| 36 | 12.78 to 13.37 | 0.99 | 0.08 | 0.704 | O 54% |
| 37 | 13.07 to 13.66 | 1.06 | 0.08 | 0.694 | Li 59% |
| 38 | 13.31 to 13.82 | 1.11 | 0.17 | 0.684 | Li 53% |
| 39 | 13.58 to 14.03 | 1.25 | 0.15 | 0.676 | O 50% |
| 40 | 13.71 to 14.50 | 1.18 | 0.08 | 0.665 | O 51% |
| 41 | 13.86 to 14.90 | 1.05 | 0.10 | 0.651 | O 55% |
| 42 | 14.81 to 15.20 | 0.95 | 0.07 | 0.631 | O 64% |
| 43 | 15.06 to 15.45 | 1.01 | 0.08 | 0.623 | O 54% |
| 44 | 15.18 to 15.63 | 1.04 | 0.11 | 0.616 | Li 46% |
| 45 | 15.50 to 15.93 | 1.11 | 0.13 | 0.608 | Li 60% |
| 46 | 15.58 to 16.58 | 1.11 | 0.14 | 0.597 | Li 45% |
| 47 | 15.84 to 16.91 | 1.06 | 0.14 | 0.585 | Li 56% |
| 48 | 16.03 to 17.33 | 1.02 | 0.11 | 0.572 | Li 63% |
| 49 | 19.35 to 20.01 | 1.40 | 0.18 | 0.464 | H 84% |
| 50 | 19.58 to 20.34 | 1.23 | 0.14 | 0.454 | H 82% |
| 51 | 20.10 to 20.66 | 1.16 | 0.19 | 0.446 | H 81% |
| 52 | 20.31 to 21.04 | 1.42 | 0.19 | 0.435 | H 83% |
| 53 | 26.20 to 27.14 | 0.65 | 0.15 | 0.262 | H 96% |
| 54 | 26.48 to 27.21 | 0.59 | 0.13 | 0.256 | H 96% |
| 55 | 26.92 to 27.42 | 0.53 | 0.11 | 0.251 | H 95% |
| 56 | 27.09 to 27.68 | 0.64 | 0.22 | 0.247 | H 95% |
| 57 | 27.62 to 28.12 | 0.97 | 0.09 | 0.238 | H 95% |
| 58 | 27.79 to 28.33 | 0.93 | 0.13 | 0.231 | H 95% |
| 59 | 28.18 to 28.84 | 0.57 | 0.12 | 0.222 | H 94% |
| 60 | 28.49 to 29.16 | 0.49 | 0.03 | 0.216 | H 93% |
| 61 | 30.73 to 31.10 | 0.51 | 0.01 | 0.177 | H 96% |
| 62 | 30.95 to 31.65 | 0.50 | 0.01 | 0.171 | H 95% |
| 63 | 31.95 to 32.46 | 0.51 | 0.01 | 0.156 | H 94% |
| 64 | 32.13 to 32.64 | 0.56 | 0.01 | 0.152 | H 95% |
| 65 | 105.77 to 105.96 | −0.25 | 0.00 | 0.000 | H 94% |
| 66 | 105.82 to 106.04 | −0.24 | 0.00 | 0.000 | H 94% |
| 67 | 106.14 to 106.39 | −0.22 | 0.00 | 0.000 | H 94% |
| 68 | 106.21 to 106.86 | −0.21 | 0.01 | 0.000 | H 94% |
| 69 | 111.41 to 111.50 | −0.13 | 0.00 | 0.000 | H 94% |
| 70 | 111.43 to 111.52 | −0.14 | 0.00 | 0.000 | H 94% |
| 71 | 111.46 to 111.64 | −0.13 | 0.00 | 0.000 | H 94% |
| 72 | 111.49 to 111.69 | −0.13 | 0.01 | 0.000 | H 94% |

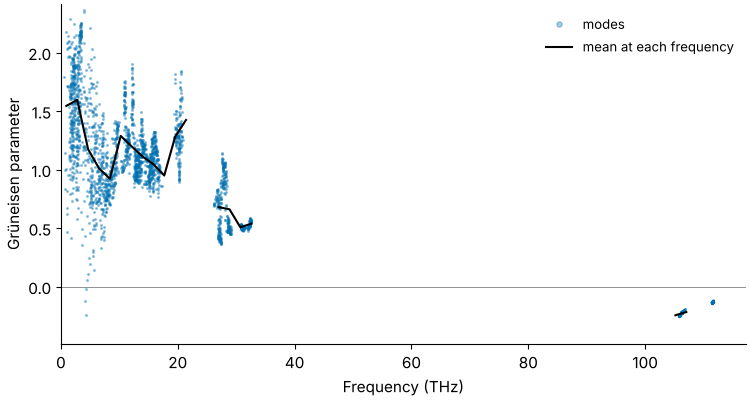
The volume Grüneisen parameters of 2,500 modes of S10 picked at random from the mesh, of which 4 lie outside the plot. A positive one softens as the crystal swells. Modes with a negative one hold 0.1% of the heat capacity at 300 K.

#### Expansion to first order

Warming at a fixed cell builds up a thermal pressure, positive in compression, whose slope with temperature is Σ c·γᵢ/V over the modes, where c is a mode's heat capacity. Letting the cell yield turns that into α = S·Σ c·γ/V. At 300 K, Cv = 1.8450 k per atom and V = 9.387 Å³ per atom, so Cv/V = 2.7135 MPa/K.

| Direction | γ, weighted by heat capacity | Thermal pressure's slope (MPa/K) | α (10⁻⁶/K) |
| --- | --- | --- | --- |
| xx | 1.222 | 3.315 | 47.54 |
| yy | 1.422 | 3.859 | 40.86 |
| zz | 1.009 | 2.737 | 4.16 |
| yz | 0.002 | 0.005 | 7.07 |
| xz | 0.086 | 0.234 | 3.44 |
| xy | 0.012 | 0.031 | −0.01 |

The first three add up to a volume coefficient of 92.6×10⁻⁶/K, and the shears are engineering strains. The tensor's principal values are 3.8, 41.2, 47.6×10⁻⁶/K. Zero-point motion alone swells the static cell by 2.28% in volume. The heat capacity at constant pressure adds T·V·α·C·α, which is 0.0668 k per atom at 300 K.

| T (K) | γ = αBV/Cv | α along a (10⁻⁶/K) | along b | along c | α volume | Volume over the static one (%) | Cp (J/(K mol of atoms)) |
| --- | --- | --- | --- | --- | --- | --- | --- |
| 30 | 1.858 | 11.51 | 4.35 | −0.21 | 15.23 | 2.298 | 1.694 |
| 40 | 1.807 | 16.16 | 7.65 | −0.34 | 22.91 | 2.317 | 2.621 |
| 50 | 1.762 | 19.74 | 10.86 | −0.56 | 29.37 | 2.344 | 3.450 |
| 75 | 1.653 | 26.08 | 17.64 | −1.05 | 41.86 | 2.433 | 5.256 |
| 100 | 1.555 | 30.46 | 22.71 | −0.90 | 51.41 | 2.550 | 6.884 |
| 125 | 1.474 | 33.83 | 26.53 | −0.17 | 59.35 | 2.689 | 8.408 |
| 150 | 1.412 | 36.61 | 29.54 | 0.80 | 66.17 | 2.846 | 9.817 |
| 200 | 1.329 | 41.12 | 34.21 | 2.60 | 77.30 | 3.206 | 12.265 |
| 250 | 1.278 | 44.69 | 37.86 | 3.80 | 85.89 | 3.615 | 14.263 |
| 300 | 1.245 | 47.54 | 40.86 | 4.49 | 92.56 | 4.062 | 15.896 |
| 350 | 1.222 | 49.80 | 43.31 | 4.86 | 97.77 | 4.538 | 17.234 |
| 400 | 1.205 | 51.60 | 45.31 | 5.05 | 101.85 | 5.038 | 18.338 |
| 450 | 1.193 | 53.03 | 46.94 | 5.14 | 105.07 | 5.555 | 19.258 |
| 500 | 1.183 | 54.17 | 48.26 | 5.18 | 107.62 | 6.087 | 20.037 |
| 600 | 1.168 | 55.82 | 50.20 | 5.19 | 111.32 | 7.183 | 21.293 |

Under 30 K the mesh is too coarse for the few modes that count. By 700 K the strain from warming has passed 1.7% in the mean or 3% in one direction, and a theory of first order gives no value.

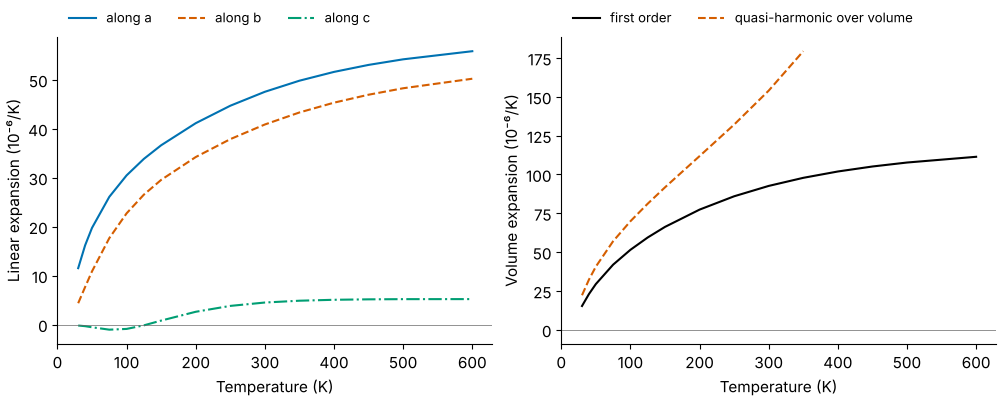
The coefficients of thermal expansion of S10, along the conventional cell's axes to first order (left) and of its volume (right). The first-order curves end before the strain from warming passes 1.7% in the mean or 3% in one direction. The quasi-harmonic curve ends where its least free energy leaves the volumes in the fit, or at 1,000 K.

#### The quasi-harmonic approximation over volume

At each of these volumes the cell's shape and the atoms were relaxed in the static potential, and the phonons were calculated again. Energies are in meV per atom, the static one being measured from the static minimum.

| Change (%) | Volume (Å³/atom) | Static energy | Static pressure (GPa) | Lowest mode (THz) | Mean (THz) | Phonons' free energy at 0 K | 300 K | 600 K | 900 K | In the fit |
| --- | --- | --- | --- | --- | --- | --- | --- | --- | --- | --- |
| −3.5 | 9.059 | 1.46 | 1.503 | 0.33 | 24.019 | 149.00 | 123.70 | 51.31 | −52.13 | yes |
| −2.0 | 9.200 | 0.46 | 0.802 | 0.32 | 23.890 | 148.20 | 122.33 | 48.92 | −55.65 | yes |
| −1.0 | 9.294 | 0.11 | 0.382 | 0.32 | 23.806 | 147.68 | 121.43 | 47.33 | −57.99 | yes |
| 0.0 | 9.387 | 0.00 | 0.000 | 0.31 | 23.726 | 147.19 | 120.56 | 45.79 | −60.27 | yes |
| 1.0 | 9.481 | 0.10 | −0.346 | 0.30 | 23.642 | 146.67 | 119.62 | 44.14 | −62.70 | yes |
| 2.0 | 9.575 | 0.40 | −0.661 | 0.30 | 23.580 | 146.28 | 118.91 | 42.87 | −64.59 | yes |
| 3.5 | 9.716 | 1.17 | −1.067 | 0.27 | 23.456 | 145.51 | 117.50 | 40.36 | −68.29 | yes |
| 5.0 | 9.857 | 2.25 | −1.384 | 0.24 | 23.349 | 144.85 | 116.23 | 38.08 | −71.67 | yes |
| 7.0 | 10.045 | 4.04 | −1.624 | 0.19 | 23.233 | 144.13 | 114.72 | 35.33 | −75.77 | yes |
| 9.5 | 10.279 | 6.59 | −1.903 | 0.21 | 23.156 | 143.65 | 113.74 | 33.54 | −78.46 | no |

Modes that are imaginary or under 0.1 THz are left out of the sums, and take their entropy with them. So the fit uses the longest run of volumes round the static one in which a real lowest mode keeps a third of its frequency, the share that is left out changes by under 0.05%, the cell relaxed, and the results lie on smooth curves.

The static energy is fitted by a third-order Birch–Murnaghan curve, which gives the calculated pressures within 0.08 GPa, and the phonons' free energy by a parabola, which misses it at 300 K by at most 0.109 meV per atom. Their sum F is least at the equilibrium volume. There B = V·∂²F/∂V², α = (∂s/∂V)/B with s the entropy, and Cp = Cv + T·V·B·α².

| T (K) | Volume (Å³/atom) | B (GPa) | α volume (10⁻⁶/K) | The same to first order | Cp (J/(K mol of atoms)) |
| --- | --- | --- | --- | --- | --- |
| 0 | 9.6156 | 30.5 | 0.0 | 0.0 | 0.000 |
| 50 | 9.6237 | 30.1 | 40.6 | 29.4 | 3.612 |
| 75 | 9.6358 | 29.6 | 57.0 | 41.9 | 5.442 |
| 100 | 9.6511 | 28.9 | 69.8 | 51.4 | 7.101 |
| 125 | 9.6693 | 28.2 | 81.1 | 59.4 | 8.663 |
| 150 | 9.6903 | 27.4 | 91.6 | 66.2 | 10.117 |
| 200 | 9.7395 | 25.8 | 111.8 | 77.3 | 12.671 |
| 250 | 9.7992 | 23.9 | 132.0 | 85.9 | 14.805 |
| 300 | 9.8694 | 21.9 | 153.9 | 92.6 | 16.617 |
| 350 | 9.9517 | 19.6 | 179.3 | 97.8 | 18.205 |

By 400 K the least free energy has left the volumes in the fit, and no value is given.

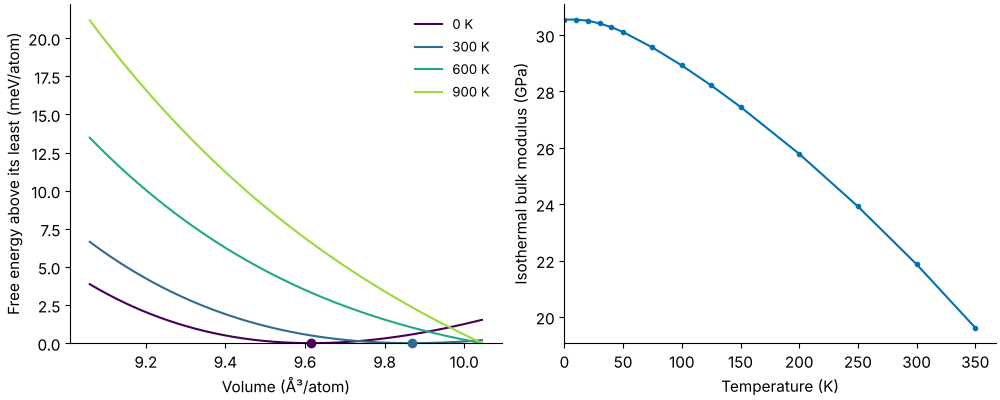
The fitted quasi-harmonic free energy of S10 against volume, each curve measured from its own lowest value, with a dot on each minimum that lies inside the range (left). The bulk modulus is the curvature at the minimum (right).

#### Error bars

The first-order calculation was repeated with a supercell of 288 atoms, a mesh of 6×6×6 and strains of ±1.0%. Its lowest mode is 0.15 THz. At 300 K the two runs give the following.

| Run | α along a (10⁻⁶/K) | along b | along c | α volume | γ = αBV/Cv | Static B (GPa) | Cp (J/(K mol of atoms)) | Entropy (J/(K mol of atoms)) |
| --- | --- | --- | --- | --- | --- | --- | --- | --- |
| Main | 47.54 | 40.86 | 4.49 | 92.56 | 1.25 | 36.50 | 15.90 | 17.45 |
| Repeated | 50.25 | 39.54 | 4.85 | 94.05 | 1.26 | 36.47 | 15.91 | 17.49 |

The fit over volume was repeated without an outer volume.

| Fit | B (GPa) | α volume (10⁻⁶/K) |
| --- | --- | --- |
| All volumes | 21.87 | 153.92 |
| Without the smallest | 21.36 | 157.40 |

The potential was tested against r²SCAN+rVV10 in a cell of 24 atoms of S10, at rest and with every atom moved at random by about 0.06 Å along each axis, one way and then the opposite way. The part of the forces that changes sign is harmonic, and the part that keeps its sign is anharmonic.

| Part | DFT's rms force (eV/Å) | The potential's over DFT's, by least squares | Rms miss |
| --- | --- | --- | --- |
| Harmonic | 1.6663 | 1.02 | 3% |
| Anharmonic | 0.4910 | 1.03 | 3% |

Scaling each set of constants to match DFT gives a further row. The expansion goes as the cubic constants over the square of the harmonic ones, γ as their plain ratio, B as the harmonic ones, and the entropy as −1.5R times their logarithm.

| Value | Source | Arithmetic | Change |
| --- | --- | --- | --- |
| Volume expansion, first order (10⁻⁶/K) | supercell, mesh and strain | 94.05 − 92.56 | 1.49 |
| Volume expansion, first order (10⁻⁶/K) | the two theories | 153.92 − 92.56 | 61.36 |
| Volume expansion, first order (10⁻⁶/K) | the potential against DFT | 92.56 × (1.02²/1.03 − 1) | 0.93 |
| Volume expansion, quasi-harmonic over volume (10⁻⁶/K) | the two theories | 92.56 − 153.92 | −61.36 |
| Volume expansion, quasi-harmonic over volume (10⁻⁶/K) | the fit's range | 157.40 − 153.92 | 3.48 |
| Volume expansion, quasi-harmonic over volume (10⁻⁶/K) | the potential against DFT | 153.92 × (1.02²/1.03 − 1) | 1.55 |
| Grüneisen parameter, αBV/Cv | supercell, mesh and strain | 1.26 − 1.25 | 0.01 |
| Grüneisen parameter, αBV/Cv | the two theories | 61.36 × 0.0135, which is BV/Cv in 10⁶ K | 0.83 |
| Grüneisen parameter, αBV/Cv | the potential against DFT | 1.25 × (1.02/1.03 − 1) | −0.01 |
| Cp (J/(K mol of atoms)) | supercell, mesh and strain | 15.91 − 15.90 | 0.01 |
| Cp (J/(K mol of atoms)) | the expansion's bar | 2 × 61.39/92.56 × 0.56, which is Cp − Cv | 0.74 |
| Vibrational entropy (J/(K mol of atoms)) | supercell, mesh and strain | 17.49 − 17.45 | 0.04 |
| Vibrational entropy (J/(K mol of atoms)) | the potential against DFT | 1.5R × ln 1.02 | 0.25 |
| Static bulk modulus (GPa) | supercell, mesh and strain | 36.47 − 36.50 | −0.03 |
| Static bulk modulus (GPa) | the potential against DFT | 36.50 × (1/1.02 − 1) | −0.72 |
| Bulk modulus, quasi-harmonic over volume (GPa) | the fit's range | 21.36 − 21.87 | −0.51 |
| Bulk modulus, quasi-harmonic over volume (GPa) | the potential against DFT | 21.87 × (1/1.02 − 1) | −0.43 |

A value's bar is the root of the sum of the squares of its changes, and at least one in the last place that is printed.

### The polymorph's values

| At 300 K | Value | Error bar | The bar covers |
| --- | --- | --- | --- |
| Volume expansion, first order (10⁻⁶/K) | 92.6 | ±61.4 | supercell, mesh and strain; the two theories; the potential against DFT |
| Volume expansion, quasi-harmonic over volume (10⁻⁶/K) | 153.9 | ±61.5 | the two theories; the fit's range; the potential against DFT |
| Grüneisen parameter, αBV/Cv | 1.25 | ±0.83 | supercell, mesh and strain; the two theories; the potential against DFT |
| Cp (J/(K mol of atoms)) | 15.90 | ±0.74 | supercell, mesh and strain; the expansion's bar |
| Vibrational entropy (J/(K mol of atoms)) | 17.45 | ±0.25 | supercell, mesh and strain; the potential against DFT |
| Static bulk modulus (GPa) | 36.5 | ±0.7 | supercell, mesh and strain; the potential against DFT |
| Bulk modulus, quasi-harmonic over volume (GPa) | 21.9 | ±0.7 | the fit's range; the potential against DFT |
| Cp (J/(g K)) | 0.641 | ±0.030 | supercell, mesh and strain; the expansion's bar |
| Debye temperature of the hot limit, from the mean square frequency (K) | 2435 | not calculated | nothing |

The linear expansion of S10 at 300 K, to first order and in 10⁻⁶/K, is:

| Run | Along a | Along b | Along c | Least principal value | Middle | Greatest |
| --- | --- | --- | --- | --- | --- | --- |
| Main | 47.5 | 40.9 | 4.5 | 3.8 | 41.2 | 47.6 |
| Repeated with other settings | 50.3 | 39.5 | 4.9 | 4.0 | 39.7 | 50.3 |

As a test, six supercells were drawn from the harmonic phonons' own distribution of displacements, with zero-point motion. This is the rms force that the harmonic constants miss in them, as a share of the whole, at the first of 100, 300 and 600 K where it passes 40%. A large share need not shift an element's mean frequency much.

| T (K) | All atoms of S10 | H | Li | O | Ag |
| --- | --- | --- | --- | --- | --- |
| 100 | 46% | 47% | 30% | 46% | 19% |

No bar covers anharmonicity beyond the quasi-harmonic level or the functional's error. The test against DFT enters only as overall ratios of the forces in a fixed cell, and strains nothing, so the potential's error can be far over these bars, most of all in the bulk modulus. In S10 46% of the rms force at 100 K isn't harmonic, so its values at that temperature and above are rough. No separate long-range electric term is added to the phonons, so the splitting of longitudinal from transverse optical modes is missing at Γ and rough near it. Values above room temperature assume that the phase survives.

The route over volume fits a parabola to the phonons' free energy and entropy. On the same volumes, other polynomials give:

| T (K) | Fit | Volume expansion (10⁻⁶/K) | Bulk modulus (GPa) |
| --- | --- | --- | --- |
| 300 | Parabola, as above | 153.9 | 21.9 |
| 300 | Cubic | 139.7 | 24.0 |
| 300 | Quartic | 117.5 | 28.8 |

So these quasi-harmonic values hang on the fit's order, which no bar covers. The higher orders also follow the noise more, so they don't replace the parabola's.

## Thermal conductivity of the lattice of polymorph S10

The phonons here are calculated in the learned interatomic potential that was used for the structure search.

Phonons carry heat in two ways. Each mode travels as a particle until it is scattered, which gives κ = Σ c·v·v·τ/V from its heat capacity c, group velocity v and lifetime τ. Where branches lie closer together than their widths, heat also passes between them like a wave. That second part, the coherence, comes from the terms of the Green–Kubo formula that join two different branches at one wave vector, each weighted by a Lorentzian of their difference in frequency with the sum of their widths. It is negligible in simple crystals, but its share grows with temperature, and it can dominate in large or soft cells. Both need the modes' widths, and so the cubic part of the energy.

### Polymorph S10

The structure (24 atoms in the primitive cell) is at rest in the potential, and its harmonic constants come from a supercell of 552 atoms.

#### How anharmonic it is

Six supercells were drawn at each temperature from the harmonic phonons' own distribution of displacements, with zero-point motion and without modes under 0.3 THz. The measure is the rms of the force that the harmonic constants miss, over the rms of the whole force. Perturbation theory is taken here to be rough where that passes 0.4.

| T (K) | All atoms | H | Li | O | Ag |
| --- | --- | --- | --- | --- | --- |
| 100 | 0.464 | 0.474 | 0.302 | 0.464 | 0.192 |
| 300 | 0.495 | 0.504 | 0.384 | 0.495 | 0.247 |
| 600 | 0.573 | 0.592 | 0.454 | 0.575 | 0.366 |

#### Third-order force constants

Each atom of the primitive cell was moved by ±0.03 Å along each axis, together with each atom within 4.54 Å of it, in a supercell of 192 atoms. That took 34,920 supercells. From the force F on a third atom, Φ = −[F(+,+) − F(+,−) − F(−,+) + F(−,−)]/(4h²), where h is the step. The constants were kept for the 19,494 ordered sets of three atoms, the first in the primitive cell, that all lie within that range of one another. They should not depend on the order of the three, and averaging over the orders changed them by 0.33%. They should also sum to zero over any one atom, since moving the whole crystal costs nothing. The cut-off breaks that rule slightly, and restoring it changed them by 0.28%.

#### Widths

A mode decays into two others, or merges with one, at a rate given by the golden rule, and its width is that rate over 2π. The sum runs over a mesh of 252 wave vectors, of which 128 are distinct, with tetrahedra for the conservation of energy. Natural isotopes add a width that doesn't depend on temperature. Widths here are full widths in THz, and a lifetime is τ = 1/(2π × width). These are the optical modes at Γ. The rule fails for a mode that is wider than its frequency, and overstates the isotopes' width in a flat branch. No separate long-range electric term is added to the phonons, so the splitting of longitudinal from transverse optical modes is missing at Γ and rough near it.

| Mode | THz | Width at 100 K | 300 K | 600 K | From isotopes | Lifetime at 300 K (ps) |
| --- | --- | --- | --- | --- | --- | --- |
| 4 | 1.61 | 0.0045 | 0.0198 | 0.0435 | 0.0002 | 7.97 |
| 5 | 1.90 | 0.0032 | 0.0135 | 0.0298 | 0.0003 | 11.5 |
| 6 | 1.93 | 0.0033 | 0.0142 | 0.0303 | 0.0008 | 10.6 |
| 7 | 2.07 | 0.0042 | 0.0196 | 0.0433 | 0.0004 | 7.97 |
| 8 | 2.46 | 0.0046 | 0.0199 | 0.0429 | 0.0004 | 7.85 |
| 9 | 2.73 | 0.0085 | 0.0457 | 0.1014 | 0.0007 | 3.44 |
| 10 | 2.73 | 0.0108 | 0.0483 | 0.1042 | 0.0004 | 3.26 |
| 11 | 3.38 | 0.0109 | 0.0355 | 0.0727 | 0.0018 | 4.26 |
| 12 | 3.44 | 0.0089 | 0.0285 | 0.0580 | 0.0011 | 5.38 |
| 13 | 3.61 | 0.0079 | 0.0324 | 0.0733 | 0.0002 | 4.89 |
| 14 | 3.73 | 0.0371 | 0.1503 | 0.3209 | 0.0002 | 1.06 |
| 15 | 3.84 | 0.0078 | 0.0297 | 0.0635 | 0.0001 | 5.33 |
| 16 | 4.12 | 0.0146 | 0.0601 | 0.1331 | 0.0002 | 2.64 |
| 17 | 4.81 | 0.0627 | 0.2235 | 0.4700 | 0.0002 | 0.712 |
| 18 | 4.99 | 0.0332 | 0.1355 | 0.2921 | 0.0003 | 1.17 |
| 19 | 5.47 | 0.0225 | 0.1003 | 0.2203 | 0.0007 | 1.58 |
| 20 | 6.44 | 0.0417 | 0.1928 | 0.4448 | 0.0007 | 0.823 |
| 21 | 7.23 | 0.0553 | 0.2334 | 0.5517 | 0.0013 | 0.678 |
| 22 | 7.50 | 0.0722 | 0.2292 | 0.4777 | 0.0005 | 0.693 |
| 23 | 7.91 | 0.0503 | 0.1722 | 0.3695 | 0.0011 | 0.918 |
| 24 | 8.01 | 0.0582 | 0.2158 | 0.4733 | 0.0009 | 0.734 |
| 25 | 8.66 | 0.1002 | 0.3167 | 0.6531 | 0.0018 | 0.500 |
| 26 | 9.40 | 0.1017 | 0.3049 | 0.6236 | 0.0018 | 0.519 |
| 27 | 9.59 | 0.0903 | 0.2713 | 0.5532 | 0.0011 | 0.584 |
| 28 | 9.79 | 0.1270 | 0.3717 | 0.7541 | 0.0013 | 0.427 |
| 29 | 10.96 | 0.1416 | 0.5346 | 1.1200 | 0.3344 | 0.183 |
| 30 | 11.11 | 0.0977 | 0.2940 | 0.6156 | 0.0607 | 0.449 |
| 31 | 11.56 | 0.1029 | 0.3212 | 0.6575 | 0.3835 | 0.226 |
| 32 | 11.93 | 0.0885 | 0.2789 | 0.5879 | 0.0000 | 0.571 |
| 33 | 12.10 | 0.1419 | 0.4143 | 0.8381 | 0.0055 | 0.379 |
| 34 | 12.68 | 0.1315 | 0.3939 | 0.8109 | 0.0433 | 0.364 |
| 35 | 12.81 | 0.1014 | 0.3019 | 0.6226 | 0.0217 | 0.492 |
| 36 | 12.86 | 0.1415 | 0.4699 | 0.9691 | 0.0314 | 0.318 |
| 37 | 13.22 | 0.1476 | 0.3884 | 0.7759 | 0.0736 | 0.344 |
| 38 | 13.59 | 0.3131 | 0.7208 | 1.3993 | 0.0452 | 0.208 |
| 39 | 13.71 | 0.1914 | 0.4478 | 0.8771 | 0.0800 | 0.302 |
| 40 | 14.00 | 0.1646 | 0.4067 | 0.8139 | 0.0492 | 0.349 |
| 41 | 14.63 | 0.0838 | 0.1983 | 0.3920 | 0.0169 | 0.740 |
| 42 | 14.81 | 0.2220 | 0.5563 | 1.1097 | 0.0019 | 0.285 |
| 43 | 15.10 | 0.2145 | 0.4787 | 0.9255 | 0.0230 | 0.317 |
| 44 | 15.32 | 0.1528 | 0.3446 | 0.6727 | 0.0588 | 0.395 |
| 45 | 15.56 | 0.1656 | 0.3752 | 0.7318 | 0.0188 | 0.404 |
| 46 | 15.59 | 0.2101 | 0.4799 | 0.9349 | 0.1307 | 0.261 |
| 47 | 15.84 | 0.1789 | 0.3877 | 0.7564 | 0.1246 | 0.311 |
| 48 | 16.84 | 0.1508 | 0.3397 | 0.6656 | 0.1153 | 0.350 |
| 49 | 19.62 | 0.2507 | 0.6421 | 1.3470 | 0.0339 | 0.235 |
| 50 | 19.63 | 0.2982 | 0.7553 | 1.5827 | 0.0328 | 0.202 |
| 51 | 20.23 | 0.1866 | 0.4522 | 0.9345 | 0.0832 | 0.297 |
| 52 | 20.46 | 0.4089 | 0.9874 | 2.0305 | 0.0459 | 0.154 |
| 53 | 26.18 | 0.6653 | 1.3507 | 2.5555 | 0.0000 | 0.118 |
| 54 | 26.83 | 0.2831 | 0.6562 | 1.2952 | 0.0396 | 0.229 |
| 55 | 26.98 | 0.3746 | 0.8814 | 1.7488 | 0.0781 | 0.166 |
| 56 | 27.33 | 0.1939 | 0.5504 | 1.1395 | 0.0464 | 0.267 |
| 57 | 27.63 | 0.4336 | 0.7212 | 1.2781 | 0.1336 | 0.186 |
| 58 | 28.14 | 0.6103 | 0.9690 | 1.6839 | 0.0873 | 0.151 |
| 59 | 28.20 | 0.2025 | 0.4253 | 0.8089 | 0.0130 | 0.363 |
| 60 | 29.08 | 0.5196 | 1.0448 | 1.9256 | 0.0258 | 0.149 |
| 61 | 30.73 | 0.1998 | 0.3928 | 0.7214 | 0.0002 | 0.405 |
| 62 | 31.20 | 0.2709 | 0.4489 | 0.7799 | 0.2260 | 0.236 |
| 63 | 31.95 | 0.3637 | 0.6010 | 1.0391 | 0.0000 | 0.265 |
| 64 | 32.35 | 0.4956 | 0.8123 | 1.3992 | 0.1064 | 0.173 |
| 65 | 105.79 | 0.0092 | 0.0579 | 0.1405 | the rule fails | none |
| 66 | 105.81 | 0.0117 | 0.0740 | 0.1799 | the rule fails | none |
| 67 | 106.18 | 0.0070 | 0.0349 | 0.0813 | the rule fails | none |
| 68 | 106.21 | 0.0061 | 0.0487 | 0.1217 | 5.6210 | 0.0281 |
| 69 | 111.42 | 0.0832 | 0.1331 | 0.2196 | the rule fails | none |
| 70 | 111.43 | 0.1045 | 0.1674 | 0.2764 | the rule fails | none |
| 71 | 111.46 | 0.0444 | 0.0716 | 0.1186 | the rule fails | none |
| 72 | 111.57 | 0.0389 | 0.0633 | 0.1051 | the rule fails | none |

Over the whole mesh at 300 K, with the branches numbered by frequency and the means weighted by heat capacity:

| Branch | Mean THz | Heat capacity (kJ/(m³ K)) | Mean speed (km/s) | Mean width (THz) | Particle conductivity (mW/(m K)) |
| --- | --- | --- | --- | --- | --- |
| 1 | 1.34 | 60.8 | 1.289 | 0.0152 | 537.6 |
| 2 | 1.51 | 60.7 | 1.258 | 0.0158 | 692.5 |
| 3 | 1.77 | 60.6 | 1.061 | 0.0167 | 494.2 |
| 4 | 1.93 | 60.8 | 0.643 | 0.0157 | 153.0 |
| 5 | 2.05 | 60.7 | 0.594 | 0.0161 | 99.0 |
| 6 | 2.18 | 60.7 | 0.824 | 0.0176 | 170.2 |
| 7 | 2.33 | 60.6 | 0.832 | 0.0214 | 157.0 |
| 8 | 2.54 | 60.4 | 0.807 | 0.0293 | 105.1 |
| 9 | 2.69 | 60.3 | 0.759 | 0.0383 | 67.9 |
| 10 | 2.90 | 60.2 | 0.827 | 0.0423 | 67.7 |
| 11 | 3.13 | 60.0 | 0.826 | 0.0381 | 79.7 |
| 12 | 3.22 | 59.9 | 0.678 | 0.0404 | 51.6 |
| 13 | 3.75 | 59.4 | 1.869 | 0.0926 | 142.9 |
| 14 | 4.10 | 59.1 | 2.001 | 0.1282 | 120.2 |
| 15 | 4.67 | 58.5 | 2.092 | 0.1635 | 104.2 |
| 16 | 5.06 | 58.0 | 1.701 | 0.1461 | 76.7 |
| 17 | 5.37 | 57.6 | 1.464 | 0.1557 | 54.0 |
| 18 | 5.69 | 57.2 | 1.239 | 0.1649 | 33.7 |
| 19 | 5.98 | 56.8 | 1.260 | 0.1565 | 38.5 |
| 20 | 6.50 | 56.0 | 1.014 | 0.1809 | 22.7 |
| 21 | 6.93 | 55.4 | 0.802 | 0.1937 | 12.1 |
| 22 | 7.23 | 54.9 | 0.891 | 0.1908 | 15.1 |
| 23 | 7.65 | 54.2 | 0.778 | 0.1767 | 11.7 |
| 24 | 7.90 | 53.7 | 0.849 | 0.1928 | 12.5 |
| 25 | 8.43 | 52.8 | 0.874 | 0.2630 | 9.9 |
| 26 | 8.93 | 51.8 | 1.283 | 0.2736 | 19.4 |
| 27 | 9.27 | 51.2 | 1.076 | 0.2805 | 13.4 |
| 28 | 9.49 | 50.7 | 1.037 | 0.3147 | 11.3 |
| 29 | 10.66 | 48.4 | 0.852 | 0.4604 | 9.6 |
| 30 | 10.97 | 47.7 | 0.595 | 0.5876 | 3.2 |
| 31 | 11.27 | 47.1 | 0.600 | 0.4246 | 3.7 |
| 32 | 11.54 | 46.5 | 0.529 | 0.4994 | 2.8 |
| 33 | 12.19 | 45.1 | 0.427 | 0.4928 | 1.1 |
| 34 | 12.62 | 44.1 | 0.620 | 0.4363 | 2.6 |
| 35 | 12.86 | 43.6 | 0.789 | 0.4305 | 4.3 |
| 36 | 13.05 | 43.1 | 0.768 | 0.4230 | 4.2 |
| 37 | 13.33 | 42.5 | 0.673 | 0.4695 | 2.8 |
| 38 | 13.60 | 41.9 | 0.659 | 0.5033 | 2.8 |
| 39 | 13.81 | 41.4 | 0.498 | 0.5829 | 1.4 |
| 40 | 14.11 | 40.8 | 0.854 | 0.5216 | 3.8 |
| 41 | 14.49 | 39.9 | 1.107 | 0.4292 | 9.3 |
| 42 | 15.03 | 38.7 | 0.594 | 0.4008 | 2.5 |
| 43 | 15.24 | 38.2 | 0.477 | 0.4858 | 1.2 |
| 44 | 15.45 | 37.7 | 0.566 | 0.5566 | 1.5 |
| 45 | 15.66 | 37.2 | 0.486 | 0.6203 | 1.0 |
| 46 | 15.94 | 36.6 | 0.778 | 0.5893 | 3.3 |
| 47 | 16.28 | 35.8 | 1.096 | 0.5429 | 5.9 |
| 48 | 16.63 | 35.0 | 1.280 | 0.4912 | 7.2 |
| 49 | 19.69 | 28.4 | 0.643 | 0.7153 | 1.0 |
| 50 | 19.98 | 27.8 | 0.774 | 0.6591 | 1.8 |
| 51 | 20.25 | 27.3 | 0.425 | 0.6742 | 0.6 |
| 52 | 20.55 | 26.7 | 0.574 | 0.7895 | 0.7 |
| 53 | 26.71 | 16.0 | 0.987 | 0.9622 | 1.2 |
| 54 | 26.94 | 15.7 | 0.612 | 0.7671 | 0.6 |
| 55 | 27.15 | 15.4 | 0.510 | 0.7942 | 0.4 |
| 56 | 27.36 | 15.1 | 0.655 | 0.7052 | 0.6 |
| 57 | 27.76 | 14.6 | 0.434 | 0.7489 | 0.3 |
| 58 | 28.08 | 14.2 | 0.540 | 0.8195 | 0.3 |
| 59 | 28.52 | 13.6 | 0.736 | 0.7188 | 0.7 |
| 60 | 28.82 | 13.2 | 0.605 | 0.8116 | 0.4 |
| 61 | 30.90 | 10.8 | 0.385 | 0.5759 | 0.2 |
| 62 | 31.22 | 10.5 | 0.585 | 0.5730 | 0.4 |
| 63 | 32.18 | 9.5 | 0.460 | 0.8828 | 0.1 |
| 64 | 32.45 | 9.3 | 0.415 | 0.9783 | 0.1 |
| 65 | 105.84 | 0.0 | 0.161 | the rule fails | 0.0 |
| 66 | 105.94 | 0.0 | 0.208 | the rule fails | 0.0 |
| 67 | 106.23 | 0.0 | 0.218 | the rule fails | 0.0 |
| 68 | 106.40 | 0.0 | 0.552 | 3.3371 | 0.0 |
| 69 | 111.45 | 0.0 | 0.074 | the rule fails | 0.0 |
| 70 | 111.48 | 0.0 | 0.072 | the rule fails | 0.0 |
| 71 | 111.52 | 0.0 | 0.150 | the rule fails | 0.0 |
| 72 | 111.56 | 0.0 | 0.150 | the rule fails | 0.0 |

The heat capacity comes to 2.71 MJ/(m³ K), and the last column to 3.46 W/(m K). The mean mode moves at 0.93 km/s and has a width of 0.29 THz, against a mean spacing between branches of 111.69/72 = 1.6 THz. Weighted by the particle conductivity, the median speed is 1.98 km/s, the median lifetime 9.5 ps and the median mean free path 14 nm.

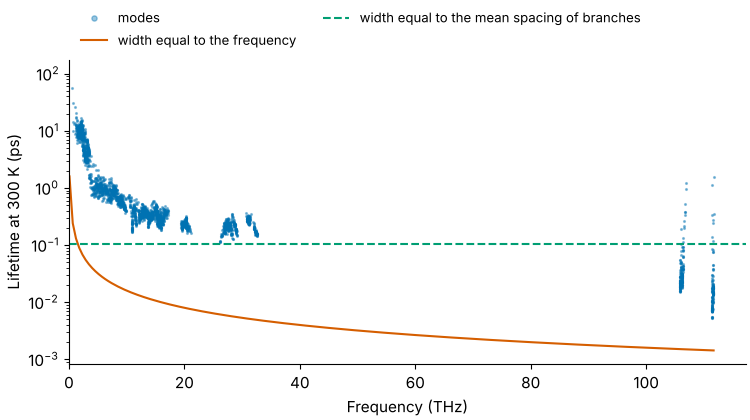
The lifetimes at 300 K of 2,500 modes of S10, picked at random from the mesh's distinct wave vectors. Modes below the dashed line overlap their neighbours, as do some above it where branches crowd. Below the solid line a mode would hardly oscillate, and none of those drawn lies there. The short lifetimes in flat branches from 105.8 THz up are probably artefacts of the rule for isotopes, which fails there.

#### The conductivity

Conductivities are in W/(m K). x, y and z are the Cartesian axes in which the conventional cell's unit vectors are a = (1.000, 0.000, 0.000), b = (−0.002, 1.000, 0.000), c = (−0.098, −0.217, 0.971).

| T (K) | xx | yy | zz | yz | xz | xy | Mean as particles | Mean between branches | Mean in total | Width ÷ frequency, capped at 100%, mean by heat capacity |
| --- | --- | --- | --- | --- | --- | --- | --- | --- | --- | --- |
| 50 | 18.979 | 31.152 | 52.596 | −1.088 | 5.110 | −0.407 | 34.194 | 0.049 | 34.242 | 0.1% |
| 100 | 8.190 | 13.225 | 19.614 | −0.451 | 2.097 | −0.152 | 13.538 | 0.139 | 13.676 | 0.5% |
| 150 | 5.260 | 8.172 | 11.144 | −0.259 | 1.282 | −0.080 | 7.953 | 0.239 | 8.192 | 1.0% |
| 200 | 3.953 | 5.952 | 7.738 | −0.179 | 0.933 | −0.049 | 5.554 | 0.327 | 5.881 | 1.5% |
| 300 | 2.790 | 3.993 | 4.960 | −0.108 | 0.630 | −0.023 | 3.457 | 0.457 | 3.914 | 2.4% |
| 400 | 2.269 | 3.118 | 3.789 | −0.076 | 0.495 | −0.013 | 2.517 | 0.542 | 3.059 | 3.3% |
| 500 | 1.976 | 2.627 | 3.146 | −0.058 | 0.418 | −0.007 | 1.983 | 0.600 | 2.583 | 4.2% |
| 600 | 1.788 | 2.313 | 2.738 | −0.046 | 0.367 | −0.005 | 1.638 | 0.641 | 2.279 | 5.1% |
| 750 | 1.605 | 2.011 | 2.343 | −0.035 | 0.315 | −0.002 | 1.301 | 0.685 | 1.986 | 6.4% |
| 900 | 1.487 | 1.815 | 2.085 | −0.028 | 0.280 | −0.001 | 1.080 | 0.716 | 1.796 | 7.6% |

At 300 K the principal values are 2.62, 3.98 and 5.14, and the terms between branches give 12% of the mean. From 300 to 600 K the mean goes as T to the power −0.78, where particles with a classical heat capacity would give −1. The value at 50 K hangs on few modes, and is the least sure.

With the heat capacity C, the mean conductivity gives the diffusivity κ/C, which sets how fast a change of temperature spreads, and the effusivity √(κC), which sets how much heat a surface takes up.

| T (K) | κ (W/(m K)) | C (MJ/(m³ K)) | Diffusivity (mm²/s) | Effusivity (W √s/(m² K)) |
| --- | --- | --- | --- | --- |
| 100 | 13.7 | 1.21 | 11.3 | 4060 |
| 300 | 3.91 | 2.71 | 1.44 | 3260 |
| 600 | 2.28 | 3.48 | 0.655 | 2820 |

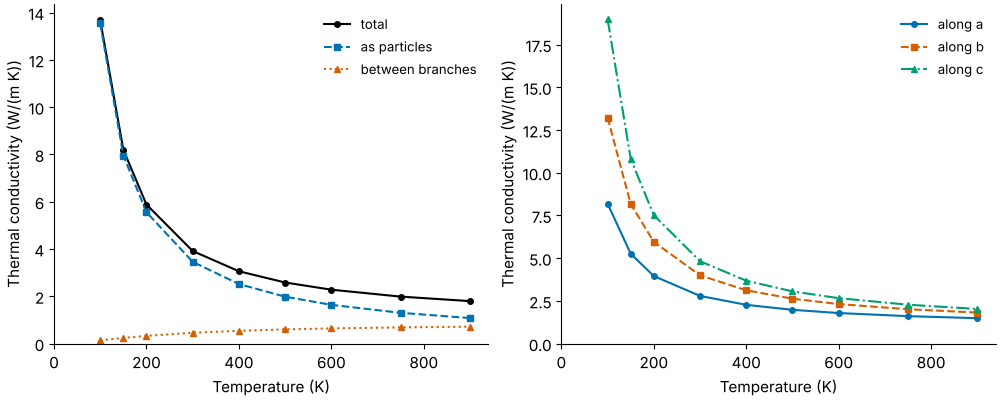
The lattice's thermal conductivity of S10, from the first run (on a mesh, with Lorentzian lines), as the mean over directions with its two parts (left), and in total along the conventional cell's axes (right).

#### Which phonons carry it

| Frequency (THz) | Particle conductivity at 300 K (mW/(m K)) |
| --- | --- |
| 0.00 to 5.58 | 3173.5 |
| 5.58 to 11.17 | 213.6 |
| 11.17 to 16.75 | 58.2 |
| 16.75 to 22.34 | 6.8 |
| 22.34 to 27.92 | 3.0 |
| 27.92 to 33.51 | 2.4 |
| 33.51 to 39.09 | 0.0 |
| 39.09 to 44.68 | 0.0 |
| 44.68 to 50.26 | 0.0 |
| 50.26 to 55.85 | 0.0 |
| 55.85 to 61.43 | 0.0 |
| 61.43 to 67.02 | 0.0 |
| 67.02 to 72.60 | 0.0 |
| 72.60 to 78.19 | 0.0 |
| 78.19 to 83.77 | 0.0 |
| 83.77 to 89.36 | 0.0 |
| 89.36 to 94.94 | 0.0 |
| 94.94 to 100.53 | 0.0 |
| 100.53 to 106.11 | 0.0 |
| 106.11 to 111.70 | 0.0 |

| Mean free path up to (nm) | Share of the particle conductivity |
| --- | --- |
| 0.24 | 0.5% |
| 0.48 | 1.5% |
| 0.96 | 4.5% |
| 1.9 | 9.9% |
| 3.9 | 20.9% |
| 7.7 | 36.5% |
| 15 | 54.6% |
| 31 | 73.4% |
| 62 | 85.6% |
| 124 | 93.6% |

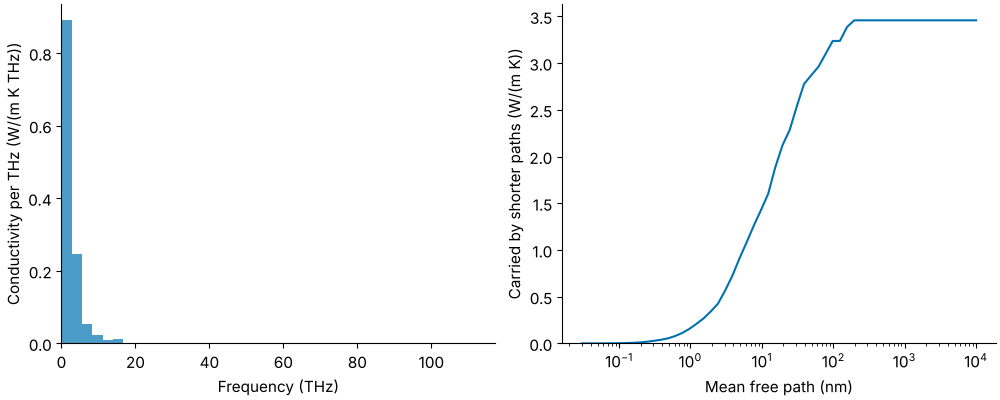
Which phonons of S10 carry the particle part of the conductivity at 300 K, by frequency (left) and accumulated over mean free path (right). Half of it comes from under 1.8 THz, and half from paths shorter than 14 nm.

Walls a distance L apart add a rate of about v/L to each mode. This is the mean conductivity with them, taking the terms between branches as unchanged, beside that of an isotopically pure crystal.

| T (K) | Large crystal | L = 10 nm | L = 30 nm | L = 100 nm | L = 1,000 nm | No isotopes |
| --- | --- | --- | --- | --- | --- | --- |
| 100 | 13.7 | 2.47 | 4.58 | 7.52 | 12.1 | 14.2 |
| 300 | 3.91 | 2.04 | 2.71 | 3.31 | 3.82 | 3.95 |
| 600 | 2.28 | 1.64 | 1.92 | 2.12 | 2.26 | 2.29 |

#### Convergence

At 300 K, as means over directions in W/(m K):

| Run | Wave vectors | Range of the constants (Å) | As particles | Between branches | Total |
| --- | --- | --- | --- | --- | --- |
| Main | 252 | 4.54 | 3.457 | 0.457 | 3.914 |
| Coarser mesh | 100 | 4.54 | 3.292 | 0.438 | 3.730 |
| Coarser mesh and shorter range | 100 | 3.73 | 3.473 | 0.435 | 3.907 |

The bar below also uses the test against r²SCAN+rVV10 that was made for the thermal expansion, in which the potential's harmonic forces were 1.02 times DFT's, and its anharmonic ones 1.03 times.

The runs' differences give an error bar on the mean at 300 K. Where the finer mesh gives more, what a mesh misses is taken to go as its spacing. The particle part goes as the harmonic constants to the power 3.5, over the square of the cubic ones, and the coherence roughly as the root of the harmonic ones. Scaling each set to match DFT's forces gives the last two rows.

| Source | Arithmetic | Change (W/(m K)) |
| --- | --- | --- |
| Mesh, carried on to an endless one | (3.914 − 3.730)/(∛(252/100) − 1) | 0.510 |
| Range of the constants | 3.907 − 3.730 | 0.177 |
| The potential against DFT, in the particle part | 3.457 × (1.03²/1.02^3.5 − 1) | −0.035 |
| The potential against DFT, in the coherence | 0.457 × (1/√1.02 − 1) | −0.005 |

The root of the sum of their squares is 0.541 W/(m K).

A finite mesh misses the longest sound waves, and relaxation times treat collisions that keep the crystal momentum as if they resisted the flow. Both tend to make the value too low, and leaving out four-phonon scattering and defects makes it too high.

### The polymorph's values

At 300 K the mean is 3.9 ± 0.5 W/(m K). That bar is the mean's alone, and covers the mesh and the range of the third-order constants, and the potential's difference from DFT. It doesn't cover the harmonic supercell's size, four-phonon scattering, the shift of frequencies with temperature or defects, which may matter more.

At 300 K S10 conducts 2.79, 3.99 and 4.82 W/(m K) along its conventional axes a, b and c. Half of its particle part comes from mean free paths under 14 nm, and grains of 30 nm would bring the mean down to 2.71 W/(m K).

In S10 46% of the rms force at 100 K isn't harmonic, so its values at that temperature and above are rough. No separate long-range electric term is added to the phonons, so the splitting of longitudinal from transverse optical modes is missing at Γ and rough near it. The values are for a perfect crystal, and assume that the phase survives at each temperature.



## Inelastic neutron scattering of polymorph S10

The phonons here are calculated in the learned interatomic potential that was used for the structure search.

A neutron that creates a phonon loses that phonon's energy, so the scattering at each momentum transfer Q maps the spectrum. For one mode of angular frequency ω and eigenvector e, the strength is |Σ b·exp(−Q·U·Q/2)·(Q·e)/√m|²·(n + 1)·ħ/(2ω). Σ runs over the primitive cell's N atoms, b is the natural element's coherent scattering length in pymatgen's table, U the atom's mean square displacement, m its mass and n the mode's occupation. The dynamical matrix is taken at Q with the atoms' positions in its phases, so e already holds the phase factor through which the atoms interfere. S(Q, E) is the sum of the strengths in an energy bin, averaged over the directions of Q, and divided by N and by the bin's width. Modes under 0.1 THz are left out.

### Polymorph S10

The phonons are the learned potential's, from a supercell of 552 atoms. In each of 40 shells of Q, 0.25 1/Å thick, 100 vectors were drawn at random. The table gives S(Q, E) in thousandths of fm² per meV and atom, averaged over ranges of Q in 1/Å. Empty rows are skipped. Below the optical modes the scattering comes from few of the vectors, and is the least sure. Warming fills the low modes, but its thermal factor also weakens every one-phonon line, so the warm spectrum can lie under the cold one at high energies.

| Energy (meV) | 20 K, Q 0 to 2 | 20 K, Q 2 to 4 | 20 K, Q 4 to 6 | 20 K, Q 6 to 8 | 20 K, Q 8 to 10 | 300 K, Q 2 to 10 |
| --- | --- | --- | --- | --- | --- | --- |
| 0.0 to 2.6 | 0.0 | 10.5 | 2.7 | 8.1 | 34.5 | 78.3 |
| 2.6 to 5.2 | 0.2 | 8.8 | 19.0 | 53.6 | 58.8 | 128.3 |
| 5.2 to 7.7 | 1.4 | 21.8 | 61.1 | 103.6 | 134.5 | 194.7 |
| 7.7 to 10.3 | 3.5 | 26.0 | 69.7 | 115.9 | 169.7 | 181.1 |
| 10.3 to 12.9 | 1.7 | 22.4 | 59.1 | 100.2 | 136.0 | 132.1 |
| 12.9 to 15.5 | 1.2 | 13.6 | 36.6 | 57.1 | 78.9 | 65.7 |
| 15.5 to 18.1 | 0.2 | 14.6 | 34.8 | 48.9 | 72.8 | 53.7 |
| 18.1 to 20.7 | 0.3 | 16.7 | 40.0 | 50.5 | 76.7 | 52.7 |
| 20.7 to 23.2 | 0.8 | 24.4 | 62.5 | 75.2 | 113.2 | 72.6 |
| 23.2 to 25.8 | 0.9 | 18.1 | 46.3 | 49.4 | 79.2 | 48.2 |
| 25.8 to 28.4 | 0.8 | 13.8 | 39.8 | 42.3 | 60.4 | 36.5 |
| 28.4 to 31.0 | 1.2 | 16.1 | 43.4 | 46.6 | 69.4 | 39.4 |
| 31.0 to 33.6 | 1.2 | 17.0 | 42.1 | 43.7 | 61.2 | 36.2 |
| 33.6 to 36.2 | 0.8 | 12.0 | 31.6 | 32.3 | 44.8 | 25.8 |
| 36.2 to 38.7 | 1.0 | 12.1 | 31.6 | 36.3 | 51.4 | 26.7 |
| 38.7 to 41.3 | 0.6 | 7.2 | 20.6 | 25.1 | 37.9 | 17.6 |
| 41.3 to 43.9 | 0.1 | 1.7 | 4.5 | 6.5 | 8.5 | 4.2 |
| 43.9 to 46.5 | 0.3 | 5.6 | 13.7 | 22.5 | 30.7 | 13.7 |
| 46.5 to 49.1 | 0.2 | 4.1 | 9.4 | 15.9 | 18.8 | 9.1 |
| 49.1 to 51.7 | 0.3 | 3.6 | 10.1 | 16.3 | 22.7 | 9.7 |
| 51.7 to 54.2 | 0.6 | 8.2 | 20.8 | 32.9 | 47.9 | 19.6 |
| 54.2 to 56.8 | 0.5 | 6.7 | 16.9 | 27.5 | 32.4 | 14.9 |
| 56.8 to 59.4 | 0.4 | 6.1 | 14.8 | 25.6 | 32.8 | 13.9 |
| 59.4 to 62.0 | 0.3 | 3.1 | 8.1 | 13.2 | 18.4 | 7.4 |
| 62.0 to 64.6 | 0.6 | 7.7 | 21.2 | 34.8 | 45.0 | 18.7 |
| 64.6 to 67.1 | 0.5 | 5.9 | 14.7 | 23.6 | 28.1 | 12.3 |
| 67.1 to 69.7 | 0.3 | 2.8 | 7.3 | 10.1 | 12.5 | 5.6 |
| 69.7 to 72.3 | 0.1 | 0.6 | 2.0 | 2.1 | 2.1 | 1.2 |
| 77.5 to 80.1 | 0.0 | 0.1 | 0.2 | 0.2 | 0.0 | 0.1 |
| 80.1 to 82.6 | 3.1 | 17.9 | 31.5 | 39.3 | 33.8 | 18.8 |
| 82.6 to 85.2 | 4.8 | 27.3 | 48.6 | 52.4 | 48.1 | 27.7 |
| 85.2 to 87.8 | 0.9 | 4.2 | 6.9 | 7.1 | 7.2 | 4.0 |
| 105.9 to 108.5 | 0.0 | 0.5 | 0.6 | 1.0 | 1.2 | 0.5 |
| 108.5 to 111.1 | 0.9 | 8.0 | 16.3 | 18.6 | 17.2 | 10.2 |
| 111.1 to 113.6 | 3.1 | 32.3 | 58.0 | 75.5 | 71.3 | 38.9 |
| 113.6 to 116.2 | 4.1 | 17.7 | 35.5 | 42.3 | 37.3 | 22.3 |
| 116.2 to 118.8 | 3.5 | 17.2 | 32.1 | 42.3 | 38.3 | 21.0 |
| 118.8 to 121.4 | 1.4 | 7.3 | 13.4 | 17.9 | 17.1 | 8.9 |
| 126.6 to 129.1 | 2.5 | 15.5 | 28.6 | 38.0 | 38.5 | 20.9 |
| 129.1 to 131.7 | 0.8 | 4.2 | 9.9 | 10.3 | 10.6 | 6.1 |
| 131.7 to 134.3 | 4.6 | 12.8 | 26.6 | 34.1 | 36.7 | 18.6 |
| 134.3 to 136.9 | 1.0 | 3.7 | 7.0 | 12.5 | 10.6 | 5.7 |
| 436.5 to 439.1 | 1.0 | 5.0 | 11.6 | 19.2 | 20.9 | 9.1 |
| 439.1 to 441.6 | 0.9 | 4.8 | 10.2 | 17.4 | 17.5 | 8.1 |
| 441.6 to 444.2 | 0.0 | 0.0 | 0.1 | 0.2 | 0.4 | 0.1 |
| 459.7 to 462.3 | 2.0 | 9.0 | 20.2 | 31.7 | 32.0 | 13.7 |

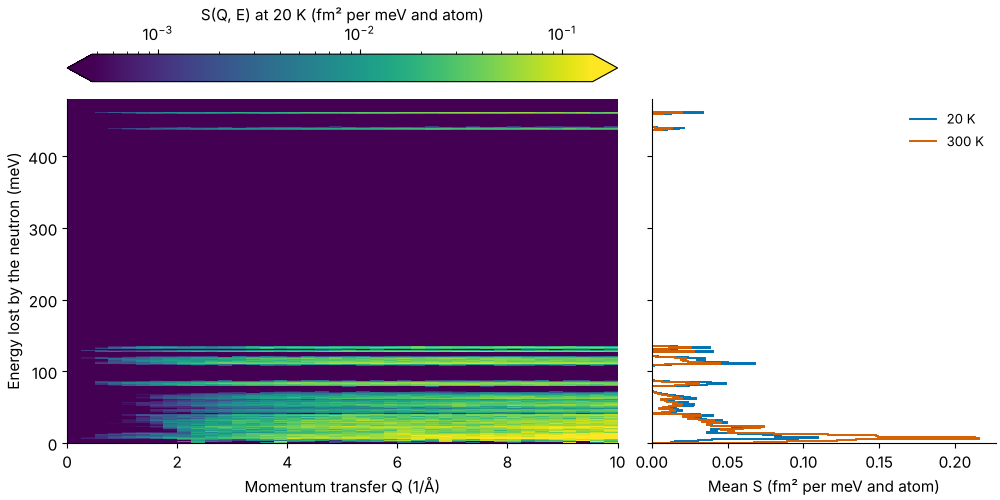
The coherent one-phonon scattering by a powder of S10 at 20 K (left, on a logarithmic scale), and its mean over Q from 2 to 10 1/Å at two temperatures (right). The speckle comes from sampling 100 vectors in each shell of Q.

These are the peaks of the mean spectrum at 20 K. A peak is a bin, 1.29 meV wide, that stands over three combined standard errors above the dip between it and any higher one. The search starts after the first bin that lies wholly above 0.1 THz, and at most the ten highest are listed.

| Energy (meV) | THz | S (fm² per meV and atom) | Standard error of S over ten batches of directions |
| --- | --- | --- | --- |
| 8.4 | 2.03 | 0.1094 | ±0.0017 |
| 22.6 | 5.46 | 0.0710 | ±0.0030 |
| 29.1 | 7.03 | 0.0498 | ±0.0018 |
| 31.6 | 7.65 | 0.0461 | ±0.0009 |
| 38.1 | 9.21 | 0.0401 | ±0.0012 |
| 83.3 | 20.14 | 0.0490 | ±0.0015 |
| 111.7 | 27.01 | 0.0681 | ±0.0018 |
| 118.2 | 28.57 | 0.0352 | ±0.0010 |
| 128.5 | 31.07 | 0.0401 | ±0.0010 |
| 133.7 | 32.32 | 0.0383 | ±0.0013 |

### Limits

As a test, six supercells were drawn from the harmonic phonons' own distribution of displacements, with zero-point motion. This is the rms force that the harmonic constants miss in them, as a share of the whole, at the first of 100, 300 and 600 K where it passes 40%. A large share need not shift an element's mean frequency much.

| T (K) | All atoms of S10 | H | Li | O | Ag |
| --- | --- | --- | --- | --- | --- |
| 100 | 46% | 47% | 30% | 46% | 19% |

The bars cover the sampling alone. Incoherent scattering, absorption, scattering by several phonons and the modes' widths are left out, as is which Q and E an instrument can reach. In S10 46% of the rms force at 100 K isn't harmonic, so its values at that temperature and above are rough. No separate long-range electric term is added to the phonons, so the splitting of longitudinal from transverse optical modes is missing at Γ and rough near it. Ordinary hydrogen scatters mostly incoherently, so a measured spectrum would follow its own motion instead.

## Powder patterns and thermal motion of polymorph S10

DFT here is VASP in r²SCAN+rVV10.

The phonons here are calculated in the learned interatomic potential that was used for the structure search.

A powder pattern is how a laboratory would recognise the phase. The lines' places follow from the cell by Bragg's law, λ = 2d sin θ, and their strengths from the structure factor F = Σ f·exp(−2π² g·U·g)·exp(2πi g·r), summed over the atoms. Here g is the reciprocal vector of length 1/d, r an atom's place, U its tensor of mean square displacements, and f its scattering strength. For X-rays f starts at the atomic number and falls with sin θ/λ, and for neutrons it's a fixed length, which doesn't grow with the atomic number. Both come from standard tables for neutral, natural atoms. The wavelength is set to λ = 1.5406 Å (copper Kα₁) throughout.

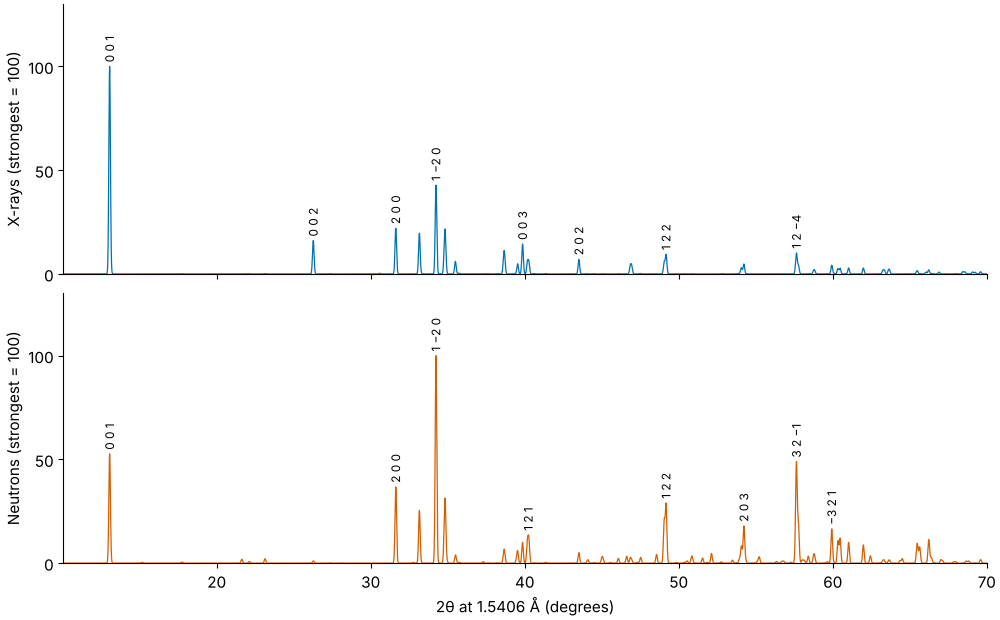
The calculated powder pattern of S10, for X-rays (top) and neutrons (bottom). Lines are given a full width of 0.12°, and some strong peaks are labelled, in the conventional cell of S10, by the reflection that adds the most at their top.

### Polymorph S10

DFT's static cell, in P-1, has a = 5.569, b = 5.882 and c = 6.951 Å, with α = 102.5°, β = 95.4° and γ = 90.0°. The thermal strain comes from the learned potential's phonons in twelve strained cells. To first order it is the elastic compliance times Σ E·γ/V, where E is a mode's energy with its zero-point part, γ its Grüneisen tensor and V the volume. At 300 K that gives 1.96%, 1.74% and 0.34% along a, b and c. The cell then has a = 5.678, b = 5.984 and c = 6.975 Å, with α = 102.5°, β = 95.2° and γ = 90.0°, which is 4.1% larger in volume. The fractional coordinates are left as DFT's.

#### Thermal motion

An atom of mass m has U = Σ E·e·e*/(m·ω²), averaged over the mesh's wave vectors and summed over the branches, where E is a mode's energy with its zero-point part and e the atom's part of its eigenvector. These come from the learned potential's harmonic phonons, on a mesh of 10×10×8. A finite mesh misses a little of the longest waves' motion. At 300 K the distinct sites have the following, in Å², with B = 8π²U for the mean.

| Element and Wyckoff letter | x | y | z | Least U | Middle | Greatest | Mean U | B |
| --- | --- | --- | --- | --- | --- | --- | --- | --- |
| H i | 0.4026 | 0.1268 | 0.6812 | 0.0170 | 0.0268 | 0.0317 | 0.0252 | 1.99 |
| H i | 0.7408 | 0.1052 | 0.6738 | 0.0191 | 0.0289 | 0.0476 | 0.0319 | 2.52 |
| H i | 0.0988 | 0.5276 | 0.3128 | 0.0177 | 0.0258 | 0.0320 | 0.0252 | 1.99 |
| H i | 0.7587 | 0.5118 | 0.3175 | 0.0191 | 0.0288 | 0.0490 | 0.0323 | 2.55 |
| Li i | 0.5885 | 0.6874 | 0.6075 | 0.0137 | 0.0151 | 0.0173 | 0.0154 | 1.21 |
| Li i | 0.9123 | 0.1333 | 0.3908 | 0.0132 | 0.0150 | 0.0173 | 0.0152 | 1.20 |
| O i | 0.5919 | 0.5606 | 0.3148 | 0.0104 | 0.0141 | 0.0157 | 0.0134 | 1.06 |
| O i | 0.0808 | 0.3581 | 0.2929 | 0.0108 | 0.0126 | 0.0187 | 0.0140 | 1.11 |
| O i | 0.9080 | 0.1550 | 0.6772 | 0.0100 | 0.0147 | 0.0160 | 0.0135 | 1.07 |
| O i | 0.4211 | 0.9658 | 0.6969 | 0.0109 | 0.0129 | 0.0183 | 0.0140 | 1.11 |
| Ag i | 0.9927 | 0.7526 | 0.0153 | 0.0095 | 0.0124 | 0.0196 | 0.0138 | 1.09 |
| Ag e | 0.5000 | 0.5000 | 0.0000 | 0.0095 | 0.0126 | 0.0209 | 0.0143 | 1.13 |
| Ag d | 0.5000 | 0.0000 | 0.0000 | 0.0095 | 0.0124 | 0.0189 | 0.0136 | 1.07 |

| T (K) | Mean U of H | Mean U of Li | Mean U of O | Mean U of Ag |
| --- | --- | --- | --- | --- |
| 0 | 0.0182 | 0.0069 | 0.0044 | 0.0020 |
| 100 | 0.0201 | 0.0084 | 0.0062 | 0.0049 |
| 200 | 0.0239 | 0.0115 | 0.0098 | 0.0094 |
| 300 | 0.0286 | 0.0153 | 0.0138 | 0.0139 |
| 400 | 0.0339 | 0.0193 | 0.0179 | 0.0185 |
| 600 | 0.0454 | 0.0278 | 0.0263 | 0.0276 |
| 900 | 0.0639 | 0.0410 | 0.0392 | 0.0414 |

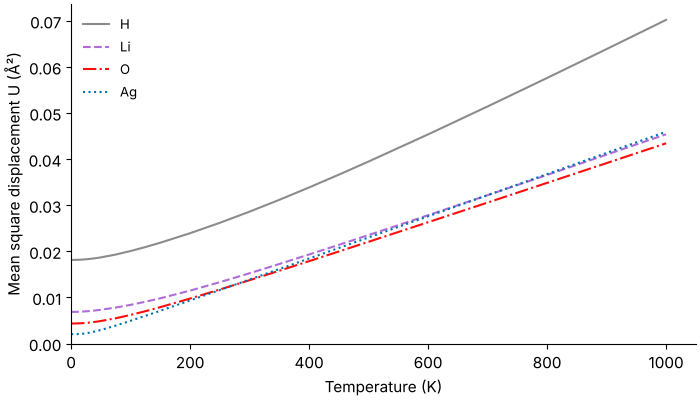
The harmonic mean square displacement along one direction in S10, averaged over directions and over each element's atoms. What remains at 0 K is zero-point motion.

#### The strongest X-ray line, worked through

For 0 0 1, d = 6.7796 Å, so 2θ = 13.05° and sin θ/λ = 0.0738 per Å. Each element's sum is over its atoms in the calculated cell of 24, and holds their phases and thermal factors.

| Element | f (electrons) | Sum, real part | Imaginary part |
| --- | --- | --- | --- |
| H | 0.92 | −3.312 | 0.000 |
| Li | 2.46 | −3.090 | 0.000 |
| O | 7.57 | −2.850 | 0.000 |
| Ag | 45.23 | 3.974 | 0.000 |

Adding f times each sum gives |F| = 147.5 electrons. The line's strength is |F|² times the number of equivalent reflections, 2, times the Lorentz and polarisation factor (1 + cos²2θ)/(sin²θ·cos θ) = 152.0. Neutrons have the same form without the factor 1 + cos²2θ.

#### Lines

From 2θ = 3.1° to 70°, 97 distinct reflections reach 1% of the strongest for X-rays or for neutrons. Reflections that overlap are listed apart.

| h k l | d (Å) | 2θ (°) | Equivalents | X-ray F (electrons) | X-ray strength (strongest = 100) | Neutron F (fm) | Neutron strength (strongest = 100) |
| --- | --- | --- | --- | --- | --- | --- | --- |
| 0 0 1 | 6.7796 | 13.05 | 2 | 147.5 | 100.0 | 25.3 | 100.0 |
| 0 1 −1 | 4.9950 | 17.74 | 2 | 7.7 | 0.1 | 3.5 | 1.0 |
| 1 −1 0 | 4.1050 | 21.63 | 2 | 4.6 | 0.0 | 7.8 | 3.5 |
| 1 1 −1 | 3.8409 | 23.14 | 2 | 11.9 | 0.2 | 8.9 | 4.1 |
| 0 0 2 | 3.3898 | 26.27 | 2 | 121.4 | 16.0 | 6.5 | 1.7 |
| 2 0 0 | 2.8267 | 31.63 | 2 | 173.7 | 22.0 | 49.8 | 69.8 |
| 2 0 −1 | 2.6996 | 33.16 | 2 | 172.6 | 19.6 | 43.2 | 48.2 |
| 1 2 −1 | 2.6171 | 34.24 | 2 | 185.9 | 21.3 | 61.5 | 91.9 |
| 1 −2 0 | 2.6168 | 34.24 | 2 | 187.3 | 21.6 | 63.6 | 98.2 |
| 1 −2 1 | 2.5764 | 34.79 | 2 | 143.1 | 12.1 | 36.2 | 30.9 |
| 1 2 0 | 2.5727 | 34.84 | 2 | 145.6 | 12.5 | 39.5 | 36.7 |
| 2 −1 0 | 2.5654 | 34.95 | 2 | 0.8 | 0.0 | 8.1 | 1.5 |
| 2 0 1 | 2.5270 | 35.50 | 2 | 103.3 | 6.1 | 16.5 | 6.2 |
| 2 1 0 | 2.5238 | 35.54 | 2 | 4.2 | 0.0 | 9.2 | 1.9 |
| 2 −1 1 | 2.4084 | 37.31 | 2 | 10.9 | 0.1 | 8.1 | 1.4 |
| 1 2 −2 | 2.3285 | 38.64 | 2 | 116.8 | 6.4 | 20.5 | 8.2 |
| −1 2 1 | 2.3254 | 38.69 | 2 | 118.2 | 6.6 | 18.3 | 6.5 |
| 0 1 −3 | 2.2813 | 39.47 | 2 | 17.1 | 0.1 | 12.1 | 2.8 |
| 2 0 −2 | 2.2775 | 39.54 | 2 | 104.3 | 4.9 | 23.6 | 10.4 |
| 0 0 3 | 2.2599 | 39.86 | 2 | 180.9 | 14.4 | 32.1 | 19.0 |
| 1 −2 2 | 2.2430 | 40.17 | 2 | 112.4 | 5.5 | 32.3 | 19.0 |
| 1 2 1 | 2.2379 | 40.27 | 2 | 111.4 | 5.3 | 33.2 | 20.0 |
| 2 0 2 | 2.0781 | 43.51 | 2 | 139.2 | 7.0 | 24.7 | 9.6 |
| 2 −2 0 | 2.0525 | 44.09 | 2 | 4.0 | 0.0 | 10.0 | 1.5 |
| 2 2 −1 | 2.0518 | 44.10 | 2 | 4.4 | 0.0 | 10.3 | 1.6 |
| 2 −2 1 | 2.0128 | 45.00 | 2 | 9.8 | 0.0 | 15.7 | 3.7 |
| 2 2 0 | 2.0102 | 45.06 | 2 | 10.5 | 0.0 | 16.0 | 3.8 |
| 0 1 3 | 1.9683 | 46.08 | 2 | 18.9 | 0.1 | 17.6 | 4.4 |
| 0 3 0 | 1.9468 | 46.62 | 2 | 2.3 | 0.0 | 21.3 | 6.3 |
| 1 2 −3 | 1.9375 | 46.85 | 2 | 110.5 | 3.7 | 18.2 | 4.6 |
| −1 2 2 | 1.9340 | 46.94 | 2 | 108.5 | 3.6 | 13.6 | 2.6 |
| −1 1 3 | 1.9118 | 47.52 | 2 | 26.4 | 0.2 | 19.8 | 5.3 |
| 0 3 −2 | 1.8734 | 48.56 | 2 | 8.7 | 0.0 | 24.6 | 7.9 |
| 1 −2 3 | 1.8556 | 49.05 | 2 | 142.3 | 5.6 | 53.3 | 36.5 |
| 2 1 −3 | 1.8546 | 49.08 | 2 | 14.7 | 0.1 | 9.7 | 1.2 |
| 1 −3 0 | 1.8526 | 49.14 | 2 | 13.4 | 0.0 | 9.0 | 1.0 |
| 1 2 2 | 1.8513 | 49.18 | 2 | 140.9 | 5.4 | 51.4 | 33.8 |
| 2 0 −3 | 1.8510 | 49.19 | 2 | 116.8 | 3.7 | 38.1 | 18.5 |
| 3 −1 0 | 1.8045 | 50.54 | 2 | 8.0 | 0.0 | 13.0 | 2.1 |
| 1 3 −2 | 1.7952 | 50.82 | 2 | 8.5 | 0.0 | 16.5 | 3.3 |
| 3 1 −1 | 1.7934 | 50.87 | 2 | 16.3 | 0.1 | 18.8 | 4.2 |
| 0 3 1 | 1.7716 | 51.54 | 2 | 6.8 | 0.0 | 20.0 | 4.7 |
| −3 1 1 | 1.7532 | 52.13 | 2 | 9.5 | 0.0 | 27.7 | 8.9 |
| 3 −1 1 | 1.7344 | 52.73 | 2 | 9.4 | 0.0 | 9.7 | 1.1 |
| −1 3 1 | 1.7118 | 53.49 | 2 | 10.7 | 0.0 | 15.8 | 2.8 |
| 1 1 −4 | 1.6986 | 53.94 | 2 | 30.5 | 0.2 | 18.1 | 3.6 |
| 0 0 4 | 1.6949 | 54.06 | 2 | 115.5 | 2.9 | 35.7 | 14.0 |
| 2 2 −3 | 1.6946 | 54.07 | 2 | 11.1 | 0.0 | 10.4 | 1.2 |
| −2 2 2 | 1.6927 | 54.14 | 2 | 4.0 | 0.0 | 9.6 | 1.0 |
| 2 0 3 | 1.6902 | 54.22 | 2 | 147.7 | 4.8 | 52.9 | 30.5 |
| 3 1 −2 | 1.6887 | 54.28 | 2 | 12.0 | 0.0 | 21.8 | 5.2 |
| −2 1 3 | 1.6863 | 54.36 | 2 | 18.5 | 0.1 | 11.6 | 1.5 |
| 0 3 −3 | 1.6650 | 55.12 | 2 | 11.4 | 0.0 | 12.6 | 1.7 |
| 3 1 1 | 1.6621 | 55.22 | 2 | 3.8 | 0.0 | 23.1 | 5.6 |
| 2 3 −1 | 1.6315 | 56.35 | 2 | 7.6 | 0.0 | 12.5 | 1.6 |
| 2 −3 1 | 1.6224 | 56.69 | 2 | 0.1 | 0.0 | 12.6 | 1.6 |
| 1 3 −3 | 1.6195 | 56.80 | 2 | 11.9 | 0.0 | 13.3 | 1.8 |
| 3 −2 0 | 1.5986 | 57.61 | 2 | 133.7 | 3.4 | 56.3 | 31.3 |
| 3 2 −1 | 1.5979 | 57.64 | 2 | 134.0 | 3.4 | 58.6 | 34.0 |
| 1 2 −4 | 1.5975 | 57.66 | 2 | 141.4 | 3.8 | 57.3 | 32.5 |
| −1 2 3 | 1.5946 | 57.77 | 2 | 142.5 | 3.9 | 58.8 | 34.0 |
| 2 −2 3 | 1.5885 | 58.01 | 2 | 2.4 | 0.0 | 16.4 | 2.6 |
| 2 2 2 | 1.5854 | 58.14 | 2 | 1.0 | 0.0 | 16.3 | 2.6 |
| 3 −1 2 | 1.5787 | 58.41 | 2 | 6.3 | 0.0 | 25.5 | 6.3 |
| 3 −2 1 | 1.5702 | 58.76 | 2 | 84.7 | 1.3 | 24.7 | 5.9 |
| 3 2 0 | 1.5686 | 58.82 | 2 | 85.5 | 1.3 | 22.6 | 4.9 |
| 0 3 2 | 1.5488 | 59.65 | 2 | 18.1 | 0.1 | 12.1 | 1.4 |
| 3 2 −2 | 1.5423 | 59.93 | 2 | 108.7 | 2.1 | 39.3 | 14.4 |
| −3 2 1 | 1.5421 | 59.93 | 2 | 110.5 | 2.1 | 42.8 | 17.0 |
| 1 −2 4 | 1.5329 | 60.33 | 2 | 122.2 | 2.6 | 46.5 | 19.9 |
| 1 2 3 | 1.5296 | 60.48 | 2 | 124.5 | 2.7 | 49.0 | 22.0 |
| 2 0 −4 | 1.5171 | 61.03 | 2 | 128.9 | 2.8 | 45.7 | 18.9 |
| 0 4 −1 | 1.4959 | 61.99 | 2 | 132.5 | 2.9 | 43.4 | 16.7 |
| 3 1 2 | 1.4861 | 62.44 | 2 | 5.0 | 0.0 | 27.7 | 6.7 |
| 3 −2 2 | 1.4690 | 63.25 | 2 | 103.7 | 1.7 | 15.3 | 2.0 |
| 2 3 −3 | 1.4675 | 63.33 | 2 | 16.2 | 0.0 | 12.4 | 1.3 |
| 3 2 1 | 1.4669 | 63.35 | 2 | 102.1 | 1.6 | 11.5 | 1.1 |
| 0 4 −2 | 1.4615 | 63.61 | 2 | 97.2 | 1.4 | 13.5 | 1.6 |
| 0 4 0 | 1.4601 | 63.68 | 2 | 99.5 | 1.5 | 15.9 | 2.2 |
| 1 −4 1 | 1.4465 | 64.35 | 2 | 6.5 | 0.0 | 14.2 | 1.7 |
| 0 3 −4 | 1.4433 | 64.51 | 2 | 21.5 | 0.1 | 22.3 | 4.1 |
| 3 2 −3 | 1.4247 | 65.46 | 2 | 77.2 | 0.9 | 34.6 | 9.8 |
| −3 2 2 | 1.4239 | 65.50 | 2 | 76.6 | 0.8 | 34.0 | 9.5 |
| 1 4 −2 | 1.4216 | 65.62 | 2 | 13.8 | 0.0 | 30.6 | 7.6 |
| 1 −4 0 | 1.4209 | 65.66 | 2 | 14.3 | 0.0 | 30.9 | 7.8 |
| 4 0 −1 | 1.4100 | 66.23 | 2 | 118.8 | 2.0 | 50.7 | 20.7 |
| 1 −4 2 | 1.4085 | 66.31 | 2 | 11.1 | 0.0 | 19.6 | 3.1 |
| 1 4 0 | 1.4066 | 66.41 | 2 | 12.7 | 0.0 | 23.2 | 4.3 |
| 3 −1 3 | 1.3954 | 67.01 | 2 | 10.4 | 0.0 | 19.3 | 3.0 |
| −2 3 2 | 1.3934 | 67.12 | 2 | 16.6 | 0.0 | 16.5 | 2.2 |
| 4 −1 0 | 1.3803 | 67.84 | 2 | 7.2 | 0.0 | 12.1 | 1.1 |
| 0 4 −3 | 1.3698 | 68.44 | 2 | 91.0 | 1.1 | 3.2 | 0.1 |
| 0 4 1 | 1.3674 | 68.57 | 2 | 89.3 | 1.0 | 1.1 | 0.0 |
| 2 −2 4 | 1.3655 | 68.68 | 2 | 3.6 | 0.0 | 15.5 | 1.8 |
| 2 2 3 | 1.3629 | 68.83 | 2 | 6.5 | 0.0 | 15.3 | 1.8 |
| 3 3 −2 | 1.3499 | 69.59 | 2 | 16.1 | 0.0 | 11.7 | 1.0 |
| 4 0 −2 | 1.3498 | 69.59 | 2 | 90.2 | 1.0 | 17.3 | 2.3 |

### Limits

As a test, six supercells were drawn from the harmonic phonons' own distribution of displacements, with zero-point motion. This is the rms force that the harmonic constants miss in them, as a share of the whole, at the first of 100, 300 and 600 K where it passes 40%. A large share need not shift an element's mean frequency much.

| T (K) | All atoms of S10 | H | Li | O | Ag |
| --- | --- | --- | --- | --- | --- |
| 100 | 46% | 47% | 30% | 46% | 19% |

Texture, absorption, anomalous scattering and diffuse scattering are left out. In S10 46% of the rms force at 100 K isn't harmonic, so its values at that temperature and above are rough. No separate long-range electric term is added to the phonons, so the splitting of longitudinal from transverse optical modes is missing at Γ and rough near it. Ordinary hydrogen gives neutrons a large incoherent background, and the deuteride's strengths would differ.

## Local structure and the atoms' vibrations of polymorph S10

The phonons here are calculated in the learned interatomic potential that was used for the structure search.

Total scattering and X-ray absorption fine structure see distances between atoms, blurred by vibration. Neighbours tend to move together, so the blur is less than their separate motions would give. For two atoms joined by the unit vector d, the mean square relative displacement is σ² = d·U₁·d + d·U₂·d − 2⟨(d·u₁)(d·u₂)⟩, where U is an atom's own mean square displacement and the last term is summed over all the phonons with their phases.

### Polymorph S10

The phonons are the learned potential's, from a supercell of 552 atoms and a mesh of 10×10×8 wave vectors. Distances are those of its static structure, with no thermal expansion.

#### Near contacts

Each row is a set of contacts that symmetry makes equal, in the first shell of its two elements. Two elements are listed if their shortest distance is within 1.25 times the larger of their nearest-neighbour distances. A shell ends at the widest gap in their distances that begins within 1.35 times the shortest. σ² is in Å². The last column is the share of the two atoms' separate motion at 300 K that their moving together removes.

| Pair | Length (Å) | In the primitive cell | σ² at 20 K | σ² at 100 K | σ² at 200 K | σ² at 300 K | σ² at 450 K | σ² at 600 K | Correlation |
| --- | --- | --- | --- | --- | --- | --- | --- | --- | --- |
| Li–H | 2.265 | 2 | 0.0200 | 0.0203 | 0.0213 | 0.0231 | 0.0270 | 0.0317 | 46% |
| Li–H | 2.280 | 2 | 0.0212 | 0.0215 | 0.0230 | 0.0255 | 0.0304 | 0.0362 | 42% |
| Li–H | 2.286 | 2 | 0.0200 | 0.0203 | 0.0213 | 0.0231 | 0.0271 | 0.0319 | 46% |
| Li–H | 2.323 | 2 | 0.0220 | 0.0224 | 0.0243 | 0.0272 | 0.0328 | 0.0394 | 40% |
| Li–H | 2.420 | 2 | 0.0225 | 0.0227 | 0.0241 | 0.0268 | 0.0324 | 0.0391 | 45% |
| Li–H | 2.427 | 2 | 0.0227 | 0.0229 | 0.0244 | 0.0272 | 0.0330 | 0.0399 | 44% |
| Li–H | 2.509 | 2 | 0.0184 | 0.0195 | 0.0223 | 0.0261 | 0.0328 | 0.0402 | 25% |
| Li–H | 2.579 | 2 | 0.0185 | 0.0197 | 0.0230 | 0.0272 | 0.0344 | 0.0423 | 23% |
| Li–H | 2.595 | 2 | 0.0279 | 0.0300 | 0.0359 | 0.0437 | 0.0572 | 0.0720 | 18% |
| Li–H | 2.601 | 2 | 0.0280 | 0.0302 | 0.0362 | 0.0440 | 0.0577 | 0.0726 | 17% |
| Li–H | 2.694 | 2 | 0.0152 | 0.0154 | 0.0166 | 0.0185 | 0.0222 | 0.0265 | 50% |
| Li–H | 2.721 | 2 | 0.0149 | 0.0152 | 0.0164 | 0.0183 | 0.0221 | 0.0265 | 51% |
| H–O | 0.967 | 2 | 0.0048 | 0.0048 | 0.0048 | 0.0048 | 0.0048 | 0.0048 | 86% |
| H–O | 0.967 | 2 | 0.0048 | 0.0048 | 0.0048 | 0.0048 | 0.0048 | 0.0048 | 86% |
| H–O | 0.975 | 2 | 0.0050 | 0.0050 | 0.0050 | 0.0050 | 0.0051 | 0.0051 | 84% |
| H–O | 0.975 | 2 | 0.0050 | 0.0050 | 0.0050 | 0.0050 | 0.0050 | 0.0050 | 84% |
| Ag–H | 2.476 | 2 | 0.0150 | 0.0151 | 0.0155 | 0.0162 | 0.0182 | 0.0208 | 55% |
| Ag–H | 2.477 | 2 | 0.0134 | 0.0136 | 0.0140 | 0.0147 | 0.0163 | 0.0184 | 51% |
| Ag–H | 2.492 | 2 | 0.0155 | 0.0156 | 0.0161 | 0.0169 | 0.0191 | 0.0219 | 54% |
| Ag–H | 2.495 | 2 | 0.0137 | 0.0139 | 0.0143 | 0.0151 | 0.0168 | 0.0191 | 52% |
| Ag–H | 2.737 | 2 | 0.0175 | 0.0190 | 0.0226 | 0.0269 | 0.0341 | 0.0420 | 26% |
| Ag–H | 2.810 | 2 | 0.0181 | 0.0199 | 0.0239 | 0.0287 | 0.0366 | 0.0452 | 24% |
| Ag–H | 2.965 | 2 | 0.0201 | 0.0235 | 0.0305 | 0.0385 | 0.0514 | 0.0651 | 13% |
| Ag–H | 3.010 | 2 | 0.0201 | 0.0236 | 0.0306 | 0.0387 | 0.0518 | 0.0656 | 12% |
| Ag–H | 3.159 | 2 | 0.0243 | 0.0275 | 0.0339 | 0.0415 | 0.0543 | 0.0682 | 10% |
| Ag–H | 3.218 | 2 | 0.0234 | 0.0269 | 0.0334 | 0.0409 | 0.0533 | 0.0667 | 14% |
| Ag–H | 3.281 | 2 | 0.0240 | 0.0275 | 0.0342 | 0.0420 | 0.0552 | 0.0694 | 10% |
| Ag–H | 3.291 | 2 | 0.0237 | 0.0274 | 0.0342 | 0.0420 | 0.0549 | 0.0689 | 12% |
| Li–O | 1.900 | 2 | 0.0070 | 0.0071 | 0.0077 | 0.0090 | 0.0115 | 0.0143 | 68% |
| Li–O | 1.902 | 2 | 0.0071 | 0.0072 | 0.0079 | 0.0092 | 0.0117 | 0.0146 | 68% |
| Li–O | 1.950 | 2 | 0.0078 | 0.0080 | 0.0088 | 0.0105 | 0.0137 | 0.0173 | 68% |
| Li–O | 1.952 | 2 | 0.0079 | 0.0080 | 0.0089 | 0.0106 | 0.0139 | 0.0175 | 68% |
| Li–O | 1.964 | 2 | 0.0083 | 0.0084 | 0.0093 | 0.0112 | 0.0146 | 0.0185 | 63% |
| Li–O | 1.971 | 2 | 0.0078 | 0.0081 | 0.0092 | 0.0111 | 0.0146 | 0.0184 | 54% |
| Li–O | 1.972 | 2 | 0.0084 | 0.0085 | 0.0096 | 0.0115 | 0.0151 | 0.0191 | 61% |
| Li–O | 2.018 | 2 | 0.0087 | 0.0092 | 0.0108 | 0.0134 | 0.0179 | 0.0229 | 47% |
| Ag–O | 2.059 | 2 | 0.0025 | 0.0025 | 0.0028 | 0.0032 | 0.0041 | 0.0051 | 85% |
| Ag–O | 2.079 | 2 | 0.0027 | 0.0027 | 0.0029 | 0.0035 | 0.0045 | 0.0056 | 83% |
| Ag–O | 2.086 | 2 | 0.0026 | 0.0027 | 0.0030 | 0.0035 | 0.0045 | 0.0057 | 82% |
| Ag–O | 2.124 | 2 | 0.0029 | 0.0030 | 0.0034 | 0.0041 | 0.0054 | 0.0068 | 80% |

Where a shell is narrow, a measurement sees its thermal σ² and the static variance of its lengths added together. By kind, and split at any gap of over 0.2 Å, these are:

| Pair | Contacts in the primitive cell | Mean length (Å) | Static variance (Å²) | Thermal σ² at 20 K (Å²) | At 300 K | Range of lengths (Å) | Range of σ² at 300 K |
| --- | --- | --- | --- | --- | --- | --- | --- |
| Li–H | 24 | 2.475 | 0.0248 | 0.0209 | 0.0276 | 2.265 to 2.721 | 0.0183 to 0.0440 |
| H–O | 8 | 0.971 | 0.0000 | 0.0049 | 0.0049 | 0.967 to 0.975 | 0.0048 to 0.0050 |
| Ag–H from 2.48 Å | 8 | 2.485 | 0.0001 | 0.0144 | 0.0157 | 2.476 to 2.495 | 0.0147 to 0.0169 |
| Ag–H from 2.74 Å | 16 | 3.059 | 0.0394 | 0.0214 | 0.0374 | 2.737 to 3.291 | 0.0269 to 0.0420 |
| Li–O | 16 | 1.954 | 0.0013 | 0.0079 | 0.0108 | 1.900 to 2.018 | 0.0090 to 0.0134 |
| Ag–O | 8 | 2.087 | 0.0006 | 0.0027 | 0.0036 | 2.059 to 2.124 | 0.0032 to 0.0041 |

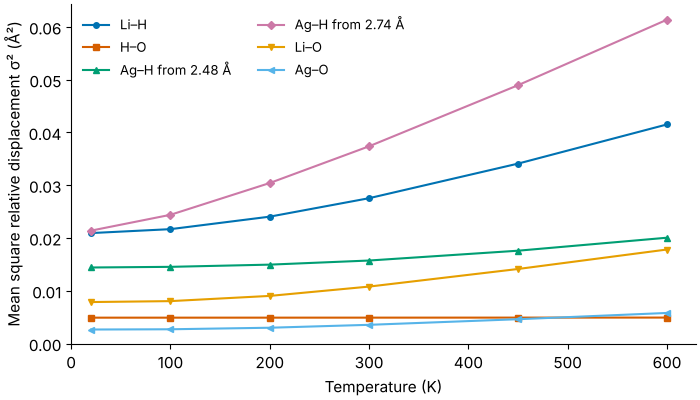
The mean σ² of each kind of near contact in S10. A stiff bond has a small value that rises slowly.

#### Pair distribution

Every pair within 13.5 Å adds a Gaussian of variance σ² at its distance. With ρᵢⱼ(r) the pairs of two elements per Å and per atom, each counted from both of its atoms, ρ the atoms per Å³ and w an element's weight, G(r) = Σ wᵢ·wⱼ·ρᵢⱼ(r)/(⟨w⟩²·r) − 4πr·ρ. Here ρ = 1/9.387. For X-rays w is taken as the atomic number, and for neutrons it is the natural element's scattering length in pymatgen's table. That length is negative for H and Li, whose pairs with the other elements give negative peaks. At 300 K, in 1/Å²:

| r (Å) | X-rays | neutrons |
| --- | --- | --- |
| 1.20 | −1.61 | −1.79 |
| 1.30 | −1.74 | −1.73 |
| 1.40 | −1.87 | −1.86 |
| 1.50 | −2.01 | −2.03 |
| 1.60 | −2.13 | −2.62 |
| 1.70 | −2.22 | −4.96 |
| 1.80 | −2.18 | −12.05 |
| 1.90 | −2.00 | −20.45 |
| 2.00 | 0.25 | −3.47 |
| 2.10 | 3.03 | 26.24 |
| 2.20 | −1.67 | 4.29 |
| 2.30 | −2.87 | −2.86 |
| 2.40 | −2.88 | −8.09 |
| 2.50 | −2.91 | −12.97 |
| 2.60 | −3.01 | −14.10 |
| 2.70 | −2.52 | −12.81 |
| 2.80 | 0.02 | −7.33 |
| 2.90 | 4.92 | 4.95 |
| 3.00 | 8.54 | 17.68 |
| 3.10 | 8.69 | 20.58 |
| 3.20 | 7.30 | 17.07 |
| 3.30 | 5.36 | 17.25 |
| 3.40 | 3.04 | 19.05 |
| 3.50 | 1.18 | 17.81 |
| 3.60 | 0.37 | 15.80 |
| 3.70 | 0.04 | 12.40 |
| 3.80 | −0.57 | 4.45 |
| 3.90 | −1.25 | −4.50 |
| 4.00 | −1.69 | −7.80 |
| 4.10 | −2.30 | −5.17 |
| 4.20 | −3.34 | −6.75 |
| 4.30 | −4.31 | −14.72 |
| 4.40 | −4.80 | −22.37 |
| 4.50 | −4.94 | −27.30 |
| 4.60 | −4.84 | −27.57 |
| 4.70 | −4.39 | −22.21 |
| 4.80 | −3.40 | −12.89 |
| 4.90 | −1.83 | −2.73 |
| 5.00 | −0.21 | 3.17 |
| 5.10 | 1.05 | 2.20 |
| 5.20 | 1.95 | −0.79 |
| 5.30 | 1.99 | 0.12 |
| 5.40 | 1.02 | 5.38 |
| 5.50 | 0.21 | 12.31 |
| 5.60 | 0.46 | 17.41 |
| 5.70 | 1.24 | 17.21 |
| 5.80 | 1.73 | 12.15 |
| 5.90 | 1.32 | 5.32 |
| 6.00 | −0.14 | −1.68 |
| 6.10 | −1.49 | −6.43 |
| 6.20 | −1.35 | −5.20 |
| 6.30 | 0.04 | 1.81 |
| 6.40 | 1.17 | 8.59 |
| 6.50 | 1.04 | 9.37 |
| 6.60 | 0.34 | 5.58 |
| 6.70 | 0.27 | 2.76 |
| 6.80 | 1.31 | 3.34 |
| 6.90 | 2.15 | 3.54 |
| 7.00 | 0.72 | −2.39 |
| 7.10 | −2.22 | −13.29 |
| 7.20 | −4.76 | −23.01 |
| 7.30 | −5.89 | −26.33 |
| 7.40 | −5.19 | −21.96 |
| 7.50 | −3.27 | −13.83 |
| 7.60 | −1.36 | −7.63 |
| 7.70 | −0.06 | −5.55 |
| 7.80 | 1.25 | −4.20 |
| 7.90 | 3.40 | 1.73 |
| 8.00 | 5.83 | 13.24 |

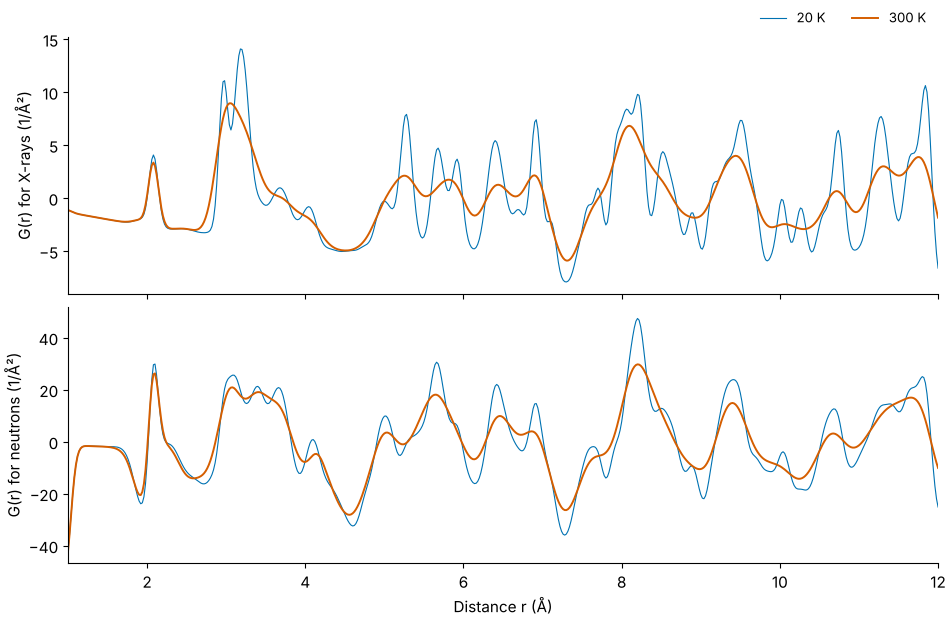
The reduced pair distribution function of S10 at 20 and 300 K, weighted for X-rays and for neutrons. The peaks' widths come from harmonic vibration alone, with no instrument's blur.

#### Kinetic energies and isotopes

An atom's kinetic energy K is half of its share of every mode's energy, and its mean force constant is its mass times its mean square angular frequency. K exceeds the classical 3kT/2 by an amount that, when hot, goes as the force constant over the mass, so among one element's sites the stiffest draws the heavy isotopes most. Modes too soft to count elsewhere are given their classical energy here. For a nominal isotope one unit heavier than the element's mean mass m, whether or not it has one, ln β = (K/kT − 3/2)/(m + 1), to first order in the mass. For the first site below at 300 K that is (163.549/25.852 − 1.5)/(1.01 + 1) = 2403.57×10⁻³. Between two phases at equilibrium the difference of their 1000 ln β is the vibrational part of the fractionation, per thousand. In the heaviest elements the nucleus's size matters more.

| Element | Atoms | Nearest neighbour (Å) | K at 20 K (meV) | K at 300 K | K at 600 K | Force constant (N/m) | 1000 ln β at 300 K | At 600 K |
| --- | --- | --- | --- | --- | --- | --- | --- | --- |
| H | 2 | 0.975 | 161.400 | 163.549 | 176.838 | 268 | 2403.57 | 956.27 |
| H | 2 | 0.967 | 157.728 | 161.190 | 177.100 | 284 | 2358.13 | 958.80 |
| H | 2 | 0.975 | 161.410 | 163.581 | 176.960 | 269 | 2404.19 | 957.45 |
| H | 2 | 0.967 | 157.042 | 160.632 | 176.743 | 283 | 2347.37 | 955.36 |
| Li | 2 | 1.902 | 39.102 | 52.013 | 84.628 | 80 | 64.48 | 17.23 |
| Li | 2 | 1.900 | 40.090 | 52.606 | 84.956 | 84 | 67.36 | 18.03 |
| O | 2 | 0.967 | 35.249 | 52.822 | 87.042 | 363 | 31.96 | 10.79 |
| O | 2 | 0.975 | 36.761 | 53.771 | 87.544 | 368 | 34.12 | 11.36 |
| O | 2 | 0.967 | 36.645 | 53.728 | 87.549 | 376 | 34.02 | 11.37 |
| O | 2 | 0.975 | 37.431 | 54.204 | 87.787 | 373 | 35.10 | 11.64 |
| Ag | 2 | 2.079 | 10.288 | 40.428 | 78.422 | 151 | 0.59 | 0.15 |
| Ag | 1 | 2.124 | 9.795 | 40.197 | 78.295 | 128 | 0.50 | 0.13 |
| Ag | 1 | 2.059 | 10.623 | 40.592 | 78.513 | 167 | 0.64 | 0.17 |

### Limits

As a test, six supercells were drawn from the harmonic phonons' own distribution of displacements, with zero-point motion. This is the rms force that the harmonic constants miss in them, as a share of the whole, at the first of 100, 300 and 600 K where it passes 40%. A large share need not shift an element's mean frequency much.

| T (K) | All atoms of S10 | H | Li | O | Ag |
| --- | --- | --- | --- | --- | --- |
| 100 | 46% | 47% | 30% | 46% | 19% |

The motion is harmonic, so the peaks are symmetric. These values have no error bar of their own. In S10 46% of the rms force at 100 K isn't harmonic, so its values at that temperature and above are rough. No separate long-range electric term is added to the phonons, so the splitting of longitudinal from transverse optical modes is missing at Γ and rough near it. A shell ends at the widest gap in its distances that begins within 1.35 times the shortest. For loose contacts a small change of structure can move that end far, so their counts and means can't be compared between polymorphs. The Li–H contacts stop at 2.721 Å, and the next is at 3.005 Å. The Ag–H contacts stop at 3.291 Å, and the next is at 3.577 Å. Hydrogen's ln β is rough, since it is first order in a mass that doubles.

## Optical properties of LiAgH2O2 in polymorph S10

It is one ordered structure, in space group P-1.

#### Set-up

The cell has 24 atoms, and these vectors in Å, which fix the axes x, y and z and all fractional coordinates: a₁ = (5.5691, 0.0059, 0.0050); a₂ = (-0.0084, 5.8816, -0.0090); a₃ = (-0.6589, -1.4951, 6.7564). The ground state is that of r²SCAN+rVV10 in VASP, at 600 eV on a 4×4×4 mesh, with 144 valence electrons.

(This output is printed above, under “Charges and bonding of LiAgH2O2 in polymorph S10”.)

Its density was then held while many empty bands were found on other meshes. ε₂ is the sum of the squared dipoles of all the vertical transitions at each energy, broadened by Gaussians of 0.1 eV, since tetrahedra need too much memory in so large a cell. This treats electrons and holes as independent, so it has no excitons, no local fields and no transitions that need a phonon. These are the optical run's main settings.

```
ENCUT = 600
NBANDS = 150
ISMEAR = 0
SIGMA = 0.1
METAGGA = R2SCAN
LUSE_VDW = True
BPARAM = 11.95
CPARAM = 0.0093
ICHARG = 11
LOPTICS = True
OMEGAMAX = 120
NEDOS = 12001
CSHIFT = 1e-06
```

#### Convergence

Both meshes are moved off Γ by half a step, along each axis that has more than one point. A point that lies right on a light band's edge gives that edge too much weight. Here the edge isn't at Γ, so the mesh whose least direct gap is nearer the true one may overshoot, and the other fall short.

On the 5×5×5 mesh VASP's real part begins with the static tensor:

```
  frequency dependent      REAL DIELECTRIC FUNCTION (independent particle, no local field effects) density-density
     E(ev)        X           Y           Z
    0.000000    4.215458    4.439740    3.842831
```

On the 7×7×6 mesh VASP's real part begins with the static tensor:

```
  frequency dependent      REAL DIELECTRIC FUNCTION (independent particle, no local field effects) density-density
     E(ev)        X           Y           Z
    0.000000    4.214709    4.440488    3.842930
```

| Mesh | Distinct points | Bands | Complete to (eV) | Least direct gap (eV) | ε₁(0) along x | Along y | Along z | Mean |
| --- | --- | --- | --- | --- | --- | --- | --- | --- |
| 5×5×5 | 63 | 160 | 29.56 | 2.255 | 4.215 | 4.439 | 3.843 | 4.165 |
| 7×7×6 | 147 | 160 | 29.58 | 2.221 | 4.214 | 4.440 | 3.843 | 4.166 |

A run is complete up to its top band's lowest level, measured from the valence top. VASP rounds the number of bands up to suit its processors, so two meshes can have unlike numbers. The finer mesh is the one used from here on. As a check, the static limit was also summed directly from the dipoles at the mesh's points, as ε = 1 + (8π e²/V) Σ w r²/ΔE, where r² is the squared dipole as a mean over x, y and z, with e² = 14.400 eV Å, V = 221.25 Å³ and w each point's weight with its spins. That gives 4.166, against 4.166 from VASP. Up to 27 eV, where both runs are complete, this sum is 4.073 on the coarser mesh and 4.073 on the finer. The table shows how this sum and the oscillator strengths build up with the transitions' energy.

| Up to (eV) | ε₁(0) so far | Electrons' worth of strength |
| --- | --- | --- |
| 3 | 1.005 | 0.01 |
| 4 | 1.284 | 0.66 |
| 5 | 2.228 | 3.68 |
| 6 | 2.668 | 5.83 |
| 7 | 2.898 | 7.34 |
| 8 | 2.975 | 8.02 |
| 9 | 3.045 | 8.85 |
| 10 | 3.151 | 10.39 |
| 12 | 3.346 | 14.16 |
| 14 | 3.529 | 19.12 |
| 16 | 3.703 | 25.40 |
| 18 | 3.831 | 31.30 |
| 20 | 3.921 | 36.51 |
| 22 | 3.978 | 40.50 |
| 24 | 4.022 | 44.22 |
| 26 | 4.057 | 47.74 |
| 28 | 4.089 | 51.45 |
| 30 | 4.116 | 55.14 |
| all | 4.166 | 67.89 |

A complete set of bands would give about the cell's 144 electrons, so 76 are missing, all in transitions above 29.58 eV. One electron's strength at the energy ΔE adds (4π e² ħ²/mV)/ΔE² = 6.23 eV²/ΔE² to the static permittivity. So the permittivity here is too low, by at most 76 × 6.23/29.58² = 0.54, and by less as far as those transitions lie higher.

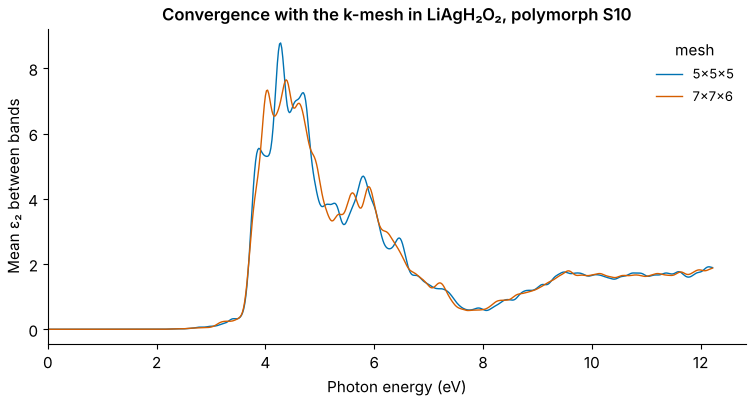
The mean ε₂ of transitions between bands on each k-mesh, as calculated, with no shift and no further smoothing.

#### The gap

The band edges were sought on the finer mesh and in a further run at the held density, at Γ and at the band edges' own points. These are VASP's levels in eV round the gap, where the edges and the least direct gap lie.

```
 k-point     2 :       0.5000    0.0000   -0.5000
  band No.  band energies     occupation
     71       1.9876      2.00000
     72       2.2938      2.00000
     73       5.2966      0.00000
     74       5.3318      0.00000
 k-point     3 :       0.0000    0.0000    0.0000
  band No.  band energies     occupation
     71       1.9662      2.00000
     72       2.0182      2.00000
     73       4.2710      0.00000
     74       5.6262      0.00000
 k-point     1 :      -0.0714    0.0714    0.0833
  band No.  band energies     occupation
     71       1.7863      2.00000
     72       2.1548      2.00000
     73       4.3757      0.00000
     74       5.5922      0.00000
```

So r²SCAN+rVV10 has the valence top at (0.5, 0, -0.5) and the conduction bottom at Γ, and its gap is 4.2710 − 2.2938 = 1.977 eV. The least direct gap is 2.221 eV, at (-0.071, 0.071, 0.083).

A semilocal functional tends to make gaps too narrow, so the levels were calculated again in the hybrid HSE06. A gap needs fewer k-points than a spectrum does. It was run at 500 eV on a 3×3×3 mesh, with the band edges' own points added at no weight where the mesh lacks them. r²SCAN was run first with the same settings and no rVV10, to give the starting orbitals and a gap to compare with.

```
 k-point    15 :       0.5000    0.0000   -0.5000
  band No.  band energies     occupation
     71       2.0024      2.00000
     72       2.3072      2.00000
     73       5.3336      0.00000
     74       5.3663      0.00000
 k-point     1 :       0.0000    0.0000    0.0000
  band No.  band energies     occupation
     71       1.9807      2.00000
     72       2.0331      2.00000
     73       4.3194      0.00000
     74       5.6792      0.00000
```

Its gap is 4.3194 − 2.3072 = 2.012 eV, and its least direct gap among these few points 2.286 eV. The hybrid then took these settings and cycles.

```
ENCUT = 500
NBANDS = 80
GGA = PE
LHFCALC = True
HFSCREEN = 0.20787
PRECFOCK = Fast
```

```
       N       E                     dE             d eps       ncg     rms          rms(c)
DAV:   1    -0.124680205338E+03   -0.12468E+03   -0.12734E+00  3210   0.100E+01    0.113E+00
DAV:   2    -0.124699110346E+03   -0.18905E-01   -0.13202E-01  3686   0.423E+00    0.859E-01
DAV:   3    -0.124694949856E+03    0.41605E-02   -0.12987E-02  3260   0.129E+00    0.589E-01
DAV:   4    -0.124693648580E+03    0.13013E-02   -0.27830E-03  2508   0.597E-01    0.413E-01
DAV:   5    -0.124693213450E+03    0.43513E-03   -0.10424E-03  1690   0.269E-01    0.299E-01
DAV:   6    -0.124692978730E+03    0.23472E-03   -0.44952E-04  1520   0.222E-01    0.221E-01
DAV:   7    -0.124692875258E+03    0.10347E-03   -0.42029E-04  1364   0.159E-01
   1 F= -.12469288E+03 E0= -.12469288E+03  d E =-.417732E-18
```

These are its levels at every point that was run.

```
 k-point     1 :       0.0000    0.0000    0.0000
  band No.  band energies     occupation
     71       1.2888      2.00000
     72       1.3390      2.00000
     73       4.6359      0.00000
     74       5.7880      0.00000
 k-point     2 :       0.3333    0.0000    0.0000
  band No.  band energies     occupation
     71       1.2868      2.00000
     72       1.5595      2.00000
     73       5.0102      0.00000
     74       5.5968      0.00000
 k-point     3 :       0.0000    0.3333    0.0000
  band No.  band energies     occupation
     71       1.1355      2.00000
     72       1.4170      2.00000
     73       4.9614      0.00000
     74       5.6517      0.00000
 k-point     4 :       0.3333    0.3333    0.0000
  band No.  band energies     occupation
     71       0.2462      2.00000
     72       1.1691      2.00000
     73       5.3317      0.00000
     74       5.6873      0.00000
 k-point     5 :      -0.3333    0.3333    0.0000
  band No.  band energies     occupation
     71       0.4133      2.00000
     72       0.9211      2.00000
     73       5.1904      0.00000
     74       5.7960      0.00000
 k-point     6 :       0.0000    0.0000    0.3333
  band No.  band energies     occupation
     71       1.1849      2.00000
     72       1.4464      2.00000
     73       5.4965      0.00000
     74       5.7013      0.00000
 k-point     7 :       0.3333    0.0000    0.3333
  band No.  band energies     occupation
     71       1.4212      2.00000
     72       1.4571      2.00000
     73       5.5543      0.00000
     74       5.7417      0.00000
 k-point     8 :      -0.3333    0.0000    0.3333
  band No.  band energies     occupation
     71       1.2788      2.00000
     72       1.5690      2.00000
     73       5.3921      0.00000
     74       5.6022      0.00000
 k-point     9 :       0.0000    0.3333    0.3333
  band No.  band energies     occupation
     71       1.1300      2.00000
     72       1.4172      2.00000
     73       5.5627      0.00000
     74       5.8921      0.00000
 k-point    10 :       0.3333    0.3333    0.3333
  band No.  band energies     occupation
     71       0.3272      2.00000
     72       0.9109      2.00000
     73       5.7189      0.00000
     74       5.8957      0.00000
 k-point    11 :      -0.3333    0.3333    0.3333
  band No.  band energies     occupation
     71       0.4813      2.00000
     72       1.1799      2.00000
     73       5.5385      0.00000
     74       5.7664      0.00000
 k-point    12 :       0.0000   -0.3333    0.3333
  band No.  band energies     occupation
     71       1.1244      2.00000
     72       1.3223      2.00000
     73       5.3524      0.00000
     74       5.9798      0.00000
 k-point    13 :       0.3333   -0.3333    0.3333
  band No.  band energies     occupation
     71       0.3205      2.00000
     72       1.0828      2.00000
     73       5.6306      0.00000
     74       5.7527      0.00000
 k-point    14 :      -0.3333   -0.3333    0.3333
  band No.  band energies     occupation
     71       0.5130      2.00000
     72       1.0900      2.00000
     73       5.3346      0.00000
     74       5.8229      0.00000
 k-point    15 :       0.5000    0.0000   -0.5000
  band No.  band energies     occupation
     71       1.3091      2.00000
     72       1.6419      2.00000
     73       5.6148      0.00000
     74       5.6712      0.00000
```

The valence top lies at (0.5, 0, -0.5) and the conduction bottom at Γ, so the gap is 4.6359 − 1.6419 = 2.994 eV. Among these points the least direct gap is 3.297 eV, at Γ. At the same settings the hybrid thus changes the gap by +0.982 eV. Those settings, with no rVV10, a lower cutoff and fewer points, take the gap from r²SCAN+rVV10's 1.977 to 2.012 eV, which no error bar here covers. Against the gap of the spectrum's own bands, HSE06's lies 2.9940 − 1.9772 = 1.0168 eV higher. Moving all their empty levels up by that puts their least direct gap at 2.221 + 1.017 = 3.24 eV.

For an error bar both were run again on a 2×2×2 mesh. First r²SCAN, then HSE06:

```
 k-point     6 :       0.5000    0.0000    0.5000
  band No.  band energies     occupation
     71       2.0086      2.00000
     72       2.3140      2.00000
     73       5.3364      0.00000
     74       5.3714      0.00000
 k-point     1 :       0.0000    0.0000    0.0000
  band No.  band energies     occupation
     71       1.9857      2.00000
     72       2.0377      2.00000
     73       4.3258      0.00000
     74       5.6705      0.00000
```

```
 k-point     6 :       0.5000    0.0000    0.5000
  band No.  band energies     occupation
     71       1.3041      2.00000
     72       1.6377      2.00000
     73       5.6142      0.00000
     74       5.6704      0.00000
 k-point     1 :       0.0000    0.0000    0.0000
  band No.  band energies     occupation
     71       1.2826      2.00000
     72       1.3327      2.00000
     73       4.6420      0.00000
     74       5.7909      0.00000
```

Here the gaps are 4.3258 − 2.3140 = 2.012 eV and 4.6420 − 1.6377 = 3.004 eV, so the hybrid's change is +0.993 eV. HSE06's gaps on the two meshes differ by |2.9940 − 3.0043| = 0.0103 eV.

Heavy atoms' orbitals make up part of the band edges, so r²SCAN was also run with spinors and spin–orbit coupling, self-consistently on a 2×2×2 mesh with the band edges' own points added. Without the coupling it gave edges that are already printed above. These are the edges with it, where each level holds one electron.

```
 k-point     6 :       0.5000    0.0000    0.5000
  band No.  band energies     occupation
    141       2.0240      1.00000
    142       2.0240      1.00000
    143       2.3258      1.00000
    144       2.3258      1.00000
    145       5.3371      0.00000
    146       5.3371      0.00000
    147       5.3726      0.00000
    148       5.3726      0.00000
 k-point     1 :       0.0000    0.0000    0.0000
  band No.  band energies     occupation
    141       1.9992      1.00000
    142       1.9992      1.00000
    143       2.0501      1.00000
    144       2.0501      1.00000
    145       4.3293      0.00000
    146       4.3293      0.00000
    147       5.6667      0.00000
    148       5.6667      0.00000
```

The gap goes from 4.3258 − 2.3140 = 2.012 eV to 4.3293 − 2.3258 = 2.003 eV, a change of -0.008 eV. Added to HSE06's gap, that gives 2.99 eV. The spectrum below leaves the coupling out.

#### Which transitions are allowed

A transition's oscillator strength along an axis is f = ΔE |r|² / (ħ²/2m), with r the dipole between its two states, read from VASP's file WAVEDER. It is added up over degenerate levels, for one spin. ħ²/2m is 3.810 eV Å². Here and below, physical constants are CODATA's. V1 is the highest filled band and C1 the lowest empty one. Here a transition counts as allowed if f reaches 0.05 along some axis, as forbidden if it stays under 0.001, and as weak in between. These are the lowest at the points of the further run, among those from at most the 11 highest filled bands to at most the 7 lowest empty ones, with r²SCAN+rVV10's own energies.

At (-0.071, 0.071, 0.083):

| ΔE (eV) | From | To | r² along x, y, z (Å²) | f along x | f along y | f along z | Kind |
| --- | --- | --- | --- | --- | --- | --- | --- |
| 2.221 | V1 (Ag d 62% and O p 33%) | C1 (Ag d 44%, O p 25%, O s 15% and Ag s 11%) | 0.0045, 0.0026, 0.0117 | 0.0026 | 0.0015 | 0.0068 | weak |
| 2.589 | V2 (Ag d 66% and O p 28%) | C1 (Ag d 44%, O p 25%, O s 15% and Ag s 11%) | 0.0003, 0.0096, 0.0008 | 0.0002 | 0.0065 | 0.0005 | weak |
| 2.647 | V3 (Ag d 67% and O p 28%) | C1 (Ag d 44%, O p 25%, O s 15% and Ag s 11%) | 0.0016, 0.0085, 0.0100 | 0.0011 | 0.0059 | 0.0070 | weak |
| 3.437 | V1 (Ag d 62% and O p 33%) | C2 (Ag p 47% and O p 36%) | 0.0738, 0.0054, 0.0002 | 0.0666 | 0.0049 | 0.0002 | allowed |
| 3.473 | V4 (O p 61% and Ag d 36%) | C1 (Ag d 44%, O p 25%, O s 15% and Ag s 11%) | 0.0129, 0.0073, 0.0025 | 0.0118 | 0.0067 | 0.0022 | weak |
| 3.549 | V5 (O p 60% and Ag d 36%) | C1 (Ag d 44%, O p 25%, O s 15% and Ag s 11%) | 0.0005, 0.0293, 0.0026 | 0.0005 | 0.0273 | 0.0024 | weak |
| 3.745 | V6 (O p 53% and Ag d 44%) | C1 (Ag d 44%, O p 25%, O s 15% and Ag s 11%) | 0.0006, 0.0001, 0.0103 | 0.0006 | 0.0001 | 0.0101 | weak |
| 3.774 | V7 (O p 60% and Ag d 37%) | C1 (Ag d 44%, O p 25%, O s 15% and Ag s 11%) | 0.0794, 0.0304, 0.0124 | 0.0787 | 0.0301 | 0.0122 | allowed |
| 3.806 | V2 (Ag d 66% and O p 28%) | C2 (Ag p 47% and O p 36%) | 2.8587, 0.0079, 0.0012 | 2.8556 | 0.0079 | 0.0012 | allowed |
| 3.863 | V3 (Ag d 67% and O p 28%) | C2 (Ag p 47% and O p 36%) | 0.2497, 0.0026, 0.0013 | 0.2532 | 0.0026 | 0.0013 | allowed |
| 3.903 | V1 (Ag d 62% and O p 33%) | C3 (O p 33%, Ag d 27%, Ag p 21% and Ag s 11%) | 0.0003, 0.0175, 0.0270 | 0.0003 | 0.0179 | 0.0277 | weak |
| 3.964 | V8 (O p 70% and Ag d 26%) | C1 (Ag d 44%, O p 25%, O s 15% and Ag s 11%) | 0.0522, 0.0085, 0.0079 | 0.0543 | 0.0088 | 0.0082 | allowed |

At (0.5, 0, -0.5):

| ΔE (eV) | From | To | r² along x, y, z (Å²) | f along x | f along y | f along z | Kind |
| --- | --- | --- | --- | --- | --- | --- | --- |
| 3.003 | V1 (Ag d 61% and O p 35%) | C1 (O p 42% and Ag d 35%) | 0.0434, 0.0370, 0.0028 | 0.0342 | 0.0291 | 0.0022 | weak |
| 3.038 | V1 (Ag d 61% and O p 35%) | C2 (O p 45% and Ag d 35%) | 0.0000, 0.0000, 0.0000 | 0.0000 | 0.0000 | 0.0000 | forbidden |
| 3.309 | V2 (Ag d 67% and O p 28%) | C1 (O p 42% and Ag d 35%) | 0.0480, 0.3083, 0.0233 | 0.0417 | 0.2678 | 0.0203 | allowed |
| 3.344 | V2 (Ag d 67% and O p 28%) | C2 (O p 45% and Ag d 35%) | 0.0000, 0.0000, 0.0000 | 0.0000 | 0.0000 | 0.0000 | forbidden |
| 3.610 | V1 (Ag d 61% and O p 35%) | C3 (Ag p 57% and O p 27%) | 0.0484, 0.0355, 0.0038 | 0.0459 | 0.0337 | 0.0036 | weak |
| 3.732 | V1 (Ag d 61% and O p 35%) | C4 (Ag p 62% and O p 30%) | 0.4952, 2.7087, 0.0002 | 0.4851 | 2.6536 | 0.0002 | allowed |
| 3.916 | V2 (Ag d 67% and O p 28%) | C3 (Ag p 57% and O p 27%) | 0.3733, 2.2910, 0.0369 | 0.3837 | 2.3550 | 0.0380 | allowed |
| 4.039 | V2 (Ag d 67% and O p 28%) | C4 (Ag p 62% and O p 30%) | 0.0325, 0.0145, 0.0086 | 0.0344 | 0.0154 | 0.0091 | weak |
| 4.334 | V3 (O p 64% and Ag d 33%) | C1 (O p 42% and Ag d 35%) | 0.0032, 0.0010, 0.0018 | 0.0037 | 0.0011 | 0.0021 | weak |
| 4.369 | V3 (O p 64% and Ag d 33%) | C2 (O p 45% and Ag d 35%) | 0.0000, 0.0000, 0.0000 | 0.0000 | 0.0000 | 0.0000 | forbidden |
| 4.380 | V4 (O p 63% and Ag d 34%) | C1 (O p 42% and Ag d 35%) | 0.0000, 0.0000, 0.0000 | 0.0000 | 0.0000 | 0.0000 | forbidden |
| 4.415 | V4 (O p 63% and Ag d 34%) | C2 (O p 45% and Ag d 35%) | 0.0042, 0.0000, 0.0342 | 0.0048 | 0.0000 | 0.0396 | weak |

At Γ:

| ΔE (eV) | From | To | r² along x, y, z (Å²) | f along x | f along y | f along z | Kind |
| --- | --- | --- | --- | --- | --- | --- | --- |
| 2.253 | V1 (Ag d 64% and O p 30%) | C1 (Ag d 46%, O p 23%, O s 16% and Ag s 11%) | 0.0076, 0.0019, 0.0315 | 0.0045 | 0.0011 | 0.0186 | weak |
| 2.305 | V2 (Ag d 65% and O p 30%) | C1 (Ag d 46%, O p 23%, O s 16% and Ag s 11%) | 0.0000, 0.0000, 0.0000 | 0.0000 | 0.0000 | 0.0000 | forbidden |
| 2.468 | V3 (Ag d 68% and O p 27%) | C1 (Ag d 46%, O p 23%, O s 16% and Ag s 11%) | 0.0000, 0.0000, 0.0000 | 0.0000 | 0.0000 | 0.0000 | forbidden |
| 3.368 | V4 (O p 61% and Ag d 36%) | C1 (Ag d 46%, O p 23%, O s 16% and Ag s 11%) | 0.0000, 0.0000, 0.0000 | 0.0000 | 0.0000 | 0.0000 | forbidden |
| 3.477 | V5 (O p 58% and Ag d 38%) | C1 (Ag d 46%, O p 23%, O s 16% and Ag s 11%) | 0.0000, 0.0000, 0.0000 | 0.0000 | 0.0000 | 0.0000 | forbidden |
| 3.608 | V1 (Ag d 64% and O p 30%) | C2 (Ag p 57% and O p 39%) | 0.0000, 0.0000, 0.0000 | 0.0000 | 0.0000 | 0.0000 | forbidden |
| 3.624 | V6 (O p 63% and Ag d 34%) | C1 (Ag d 46%, O p 23%, O s 16% and Ag s 11%) | 0.0692, 0.0736, 0.0107 | 0.0658 | 0.0700 | 0.0102 | allowed |
| 3.660 | V2 (Ag d 65% and O p 30%) | C2 (Ag p 57% and O p 39%) | 0.2765, 0.0010, 0.0030 | 0.2656 | 0.0010 | 0.0028 | allowed |
| 3.674 | V7 (O p 50% and Ag d 47%) | C1 (Ag d 46%, O p 23%, O s 16% and Ag s 11%) | 0.0000, 0.0000, 0.0000 | 0.0000 | 0.0000 | 0.0000 | forbidden |
| 3.823 | V3 (Ag d 68% and O p 27%) | C2 (Ag p 57% and O p 39%) | 3.0673, 0.0002, 0.0007 | 3.0777 | 0.0002 | 0.0007 | allowed |
| 3.858 | V8 (O p 86% and Ag d 10%) | C1 (Ag d 46%, O p 23%, O s 16% and Ag s 11%) | 0.1762, 0.0611, 0.0007 | 0.1784 | 0.0619 | 0.0007 | allowed |
| 3.925 | V9 (O p 49% and Ag d 47%) | C1 (Ag d 46%, O p 23%, O s 16% and Ag s 11%) | 0.0000, 0.0000, 0.0000 | 0.0000 | 0.0000 | 0.0000 | forbidden |

The lowest transition, at (-0.071, 0.071, 0.083), goes from Ag d 62% and O p 33% to Ag d 44%, O p 25%, O s 15% and Ag s 11%. It is weak, with f = 0.007 along z. The lowest allowed one at the points listed lies 1.088 eV higher, at (0.5, 0, -0.5).

#### The spectrum

These are rows of VASP's imaginary part, every 0.1 eV and then every 0.5, on the 7×7×6 mesh, from just under the gap, before any shift.

```
  frequency dependent IMAGINARY DIELECTRIC FUNCTION (independent particle, no local field effects) density-density
     E(ev)      X         Y         Z
    2.000000    0.000009    0.000005    0.000033
    2.100000    0.000347    0.000230    0.001427
    2.200000    0.002586    0.002135    0.010708
    2.300000    0.006955    0.007294    0.020788
    2.400000    0.007886    0.013344    0.021862
    2.500000    0.007833    0.017886    0.021177
    2.600000    0.016342    0.040177    0.030639
    2.700000    0.022863    0.058423    0.034281
    2.800000    0.030195    0.066628    0.039691
    2.900000    0.038671    0.071315    0.042403
    3.000000    0.055047    0.098897    0.049854
    3.100000    0.103692    0.252943    0.073062
    3.200000    0.161091    0.424164    0.096759
    3.300000    0.179489    0.432931    0.120946
    3.400000    0.215175    0.434205    0.118449
    3.500000    0.393271    0.489503    0.108194
    3.600000    1.297767    0.540965    0.145646
    3.700000    3.769793    2.400758    0.244451
    3.800000    5.112779    6.402849    0.319967
    3.900000    6.931029    8.610454    0.389515
    4.000000    8.794165   12.134054    0.418216
    4.100000    7.812714   12.271268    0.510262
    4.200000    7.113975   11.991810    0.677666
    4.300000    7.969752   12.445382    1.038957
    4.400000    8.733903   12.627883    1.695652
    4.500000    9.204595    8.716794    2.470007
    4.600000   10.125188    6.654246    3.977556
    4.700000    8.520119    5.449076    5.720909
    4.800000    5.715368    4.988352    6.257027
    4.900000    4.847226    5.034836    6.003001
    5.000000    3.984677    3.703332    5.939076
    5.100000    2.807815    2.081449    6.413264
    5.200000    2.610352    1.415113    6.065561
    5.300000    3.148646    1.231449    5.972704
    5.400000    2.438198    1.507581    6.552638
    5.500000    1.558853    2.997071    6.808599
    5.600000    1.529239    4.472110    6.576338
    5.700000    1.806472    3.524814    6.151130
    5.800000    3.361081    2.362350    5.880402
    5.900000    4.824002    2.462286    5.879514
    6.000000    3.404996    2.125953    6.101738
    6.100000    2.130415    1.699823    5.719943
    6.200000    2.088350    1.508381    5.434625
    6.300000    1.820972    1.122530    5.523564
    6.400000    1.515423    0.883066    5.317244
    6.500000    1.184186    0.888758    4.782400
    6.600000    0.918045    0.812572    4.108517
    6.700000    0.849327    0.721664    3.709537
    6.800000    0.803596    0.726108    3.408075
    6.900000    0.739938    0.658811    3.148385
    7.000000    0.661466    0.567798    2.750582
    7.100000    0.781796    0.711434    2.368517
    7.200000    1.189874    0.945890    2.168751
    7.300000    1.117794    0.768573    1.869512
    7.400000    0.869539    0.583630    1.355048
    7.500000    0.668112    0.494268    0.985857
    7.600000    0.533411    0.429504    0.912852
    7.700000    0.443762    0.449302    0.838692
    7.800000    0.470135    0.550978    0.723509
    7.900000    0.536601    0.574511    0.659238
    8.000000    0.576509    0.595330    0.641890
    8.100000    0.629066    0.657156    0.715279
    8.200000    0.710996    0.832140    0.849619
    8.300000    0.733899    1.021694    0.890677
    8.400000    0.750940    1.042355    0.885735
    8.500000    0.826984    1.017086    0.911428
    8.600000    1.012086    1.083331    1.021281
    8.700000    1.053223    1.151866    1.078061
    8.800000    1.052208    1.213457    1.120977
    8.900000    1.084777    1.212353    1.232951
    9.000000    1.153888    1.248287    1.329758
    9.100000    1.220090    1.323902    1.454892
    9.200000    1.325983    1.455643    1.519903
    9.300000    1.413167    1.586322    1.562171
    9.400000    1.488380    1.706914    1.704664
    9.500000    1.596309    1.734070    1.875998
    9.600000    1.595773    1.767939    1.981126
    9.700000    1.402104    1.690381    1.900815
    9.800000    1.394574    1.707762    1.876207
    9.900000    1.403677    1.650176    1.877283
   10.000000    1.428704    1.692521    1.866640
   10.100000    1.486032    1.704751    1.917490
   10.200000    1.549702    1.598938    1.909284
   10.300000    1.493840    1.606322    1.775583
   10.400000    1.409875    1.685148    1.656803
   10.500000    1.513189    1.729695    1.596847
   10.600000    1.577638    1.714464    1.665279
   10.700000    1.494061    1.702167    1.744632
   10.800000    1.535223    1.700353    1.753838
   10.900000    1.582935    1.661306    1.693180
   11.000000    1.636202    1.561055    1.668591
   11.100000    1.815854    1.577295    1.609824
   11.200000    1.886598    1.642729    1.590325
   11.300000    1.817494    1.671355    1.553942
   11.400000    1.814706    1.696264    1.462916
   11.500000    1.881264    1.750299    1.346054
   11.600000    1.999937    1.882047    1.342923
   11.700000    1.936790    1.937269    1.275185
   11.800000    1.872235    1.941892    1.248811
   11.900000    2.019083    2.066603    1.256481
   12.000000    2.079455    2.099581    1.279989
   12.100000    2.012008    2.091900    1.296009
   12.200000    2.113644    2.174023    1.321055
   12.500000    2.094615    2.179591    1.370163
   13.000000    1.924470    2.094239    1.255031
   13.500000    2.088776    2.567741    1.383183
   14.000000    1.841438    2.633814    1.509143
   14.500000    1.882131    2.496841    1.701568
   15.000000    2.092543    2.301747    1.790193
   15.500000    2.077483    2.391756    1.865207
   16.000000    2.249731    2.214160    1.744564
   16.500000    2.059582    1.809137    1.560273
   17.000000    2.030937    1.740292    1.380569
   17.500000    1.856809    1.545949    1.286064
   18.000000    1.841091    1.482995    1.214985
   18.500000    1.693669    1.443180    1.147254
   19.000000    1.486189    1.285767    1.044971
   19.500000    1.456273    1.416586    0.994253
   20.000000    1.157092    1.369953    0.916037
   20.500000    1.000520    1.072428    0.909508
   21.000000    0.867593    0.950317    0.904019
   21.500000    0.770789    0.861763    0.946070
   22.000000    0.766584    0.827238    0.955282
   22.500000    0.754320    0.842732    0.844307
   23.000000    0.783064    0.849675    0.809839
   23.500000    0.723946    0.771883    0.752994
```

Every transition under 30 eV was moved up by the 1.017 eV that brings the gap to HSE06's, with its dipole kept, and ε₁ was found again. That takes the mean static permittivity from 4.17 to 3.74, with principal values from 3.49 to 3.96.

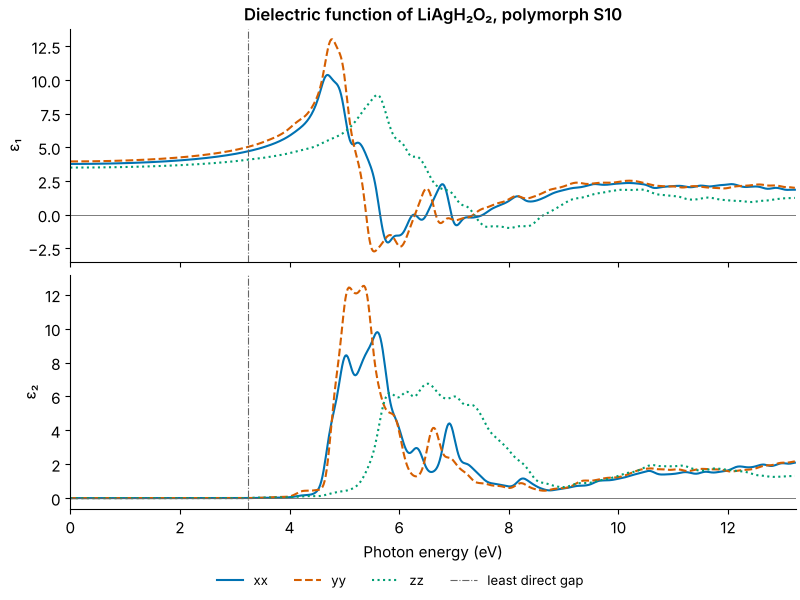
The real (top) and imaginary (bottom) diagonal parts of the dielectric tensor from independent transitions in r²SCAN+rVV10, moved up by 1.02 eV to HSE06's gap, smoothed by 0.05 eV.

The table gives the tensor that results, in the axes above, each value as a mean over 0.02 eV. The complex index is n + ik = √ε, the absorption coefficient is α = 4πk/λ, and the reflectance face on is |(√ε − 1)/(√ε + 1)|². In the table n, k and α are those of the mean of the tensor's diagonal, and R is the mean over its three principal polarisations.

| Energy (eV) | ε₁ xx | ε₁ yy | ε₁ zz | ε₁ xy | ε₁ xz | ε₁ yz | ε₂ xx | ε₂ yy | ε₂ zz | ε₂ xy | ε₂ xz | ε₂ yz | n | k | α (1/µm) | R (%) |
| --- | --- | --- | --- | --- | --- | --- | --- | --- | --- | --- | --- | --- | --- | --- | --- | --- |
| 0.0 | 3.77 | 3.96 | 3.50 | 0.00 | -0.05 | 0.00 | 0.00 | 0.00 | 0.00 | 0.00 | 0.00 | 0.00 | 1.934 | 0.000 | 0.00 | 10.1 |
| 0.5 | 3.78 | 3.97 | 3.51 | 0.00 | -0.05 | 0.00 | 0.00 | 0.00 | 0.00 | 0.00 | 0.00 | 0.00 | 1.938 | 0.000 | 0.00 | 10.2 |
| 1.0 | 3.83 | 4.02 | 3.54 | 0.00 | -0.05 | 0.00 | 0.00 | 0.00 | 0.00 | 0.00 | 0.00 | 0.00 | 1.949 | 0.000 | 0.00 | 10.3 |
| 1.5 | 3.91 | 4.11 | 3.60 | 0.00 | -0.06 | 0.00 | 0.00 | 0.00 | 0.00 | 0.00 | 0.00 | 0.00 | 1.968 | 0.000 | 0.00 | 10.6 |
| 2.0 | 4.03 | 4.25 | 3.68 | 0.00 | -0.07 | 0.00 | 0.00 | 0.00 | 0.00 | 0.00 | 0.00 | 0.00 | 1.997 | 0.000 | 0.00 | 11.1 |
| 2.3 | 4.14 | 4.37 | 3.74 | 0.00 | -0.07 | 0.00 | 0.00 | 0.00 | 0.00 | 0.00 | 0.00 | 0.00 | 2.021 | 0.000 | 0.00 | 11.4 |
| 2.4 | 4.18 | 4.42 | 3.77 | 0.00 | -0.08 | 0.00 | 0.00 | 0.00 | 0.00 | 0.00 | 0.00 | 0.00 | 2.030 | 0.000 | 0.00 | 11.5 |
| 2.5 | 4.22 | 4.47 | 3.80 | 0.00 | -0.08 | 0.00 | 0.00 | 0.00 | 0.00 | 0.00 | 0.00 | 0.00 | 2.040 | 0.000 | 0.00 | 11.7 |
| 2.6 | 4.27 | 4.52 | 3.83 | 0.00 | -0.09 | 0.00 | 0.00 | 0.00 | 0.00 | 0.00 | 0.00 | 0.00 | 2.051 | 0.000 | 0.00 | 11.8 |
| 2.7 | 4.32 | 4.58 | 3.86 | 0.00 | -0.09 | 0.00 | 0.00 | 0.00 | 0.00 | 0.00 | 0.00 | 0.00 | 2.063 | 0.000 | 0.00 | 12.0 |
| 2.8 | 4.38 | 4.65 | 3.89 | 0.00 | -0.09 | 0.00 | 0.00 | 0.00 | 0.00 | 0.00 | 0.00 | 0.00 | 2.075 | 0.000 | 0.00 | 12.2 |
| 2.9 | 4.44 | 4.72 | 3.93 | 0.00 | -0.10 | 0.01 | 0.00 | 0.00 | 0.00 | 0.00 | 0.00 | 0.00 | 2.089 | 0.000 | 0.00 | 12.4 |
| 3.0 | 4.51 | 4.80 | 3.97 | 0.00 | -0.11 | 0.01 | 0.00 | 0.00 | 0.00 | 0.00 | 0.00 | 0.00 | 2.104 | 0.000 | 0.00 | 12.6 |
| 3.1 | 4.59 | 4.89 | 4.01 | 0.00 | -0.12 | 0.01 | 0.00 | 0.00 | 0.00 | 0.00 | 0.00 | 0.00 | 2.120 | 0.000 | 0.00 | 12.9 |
| 3.2 | 4.67 | 4.99 | 4.07 | 0.00 | -0.12 | 0.01 | 0.00 | 0.00 | 0.00 | 0.00 | 0.00 | 0.00 | 2.139 | 0.000 | 0.00 | 13.1 |
| 3.3 | 4.76 | 5.10 | 4.11 | 0.01 | -0.13 | 0.01 | 0.01 | 0.01 | 0.02 | 0.00 | -0.01 | 0.01 | 2.158 | 0.002 | 0.08 | 13.4 |
| 3.4 | 4.86 | 5.22 | 4.15 | 0.01 | -0.14 | 0.00 | 0.01 | 0.01 | 0.02 | 0.00 | -0.01 | 0.01 | 2.178 | 0.003 | 0.12 | 13.7 |
| 3.5 | 4.98 | 5.36 | 4.21 | 0.01 | -0.15 | 0.00 | 0.01 | 0.02 | 0.02 | 0.00 | -0.01 | 0.00 | 2.202 | 0.003 | 0.12 | 14.0 |
| 3.6 | 5.11 | 5.52 | 4.27 | 0.02 | -0.16 | 0.01 | 0.01 | 0.04 | 0.03 | 0.00 | -0.01 | 0.00 | 2.229 | 0.006 | 0.22 | 14.4 |
| 3.7 | 5.25 | 5.68 | 4.33 | 0.02 | -0.17 | 0.01 | 0.02 | 0.06 | 0.03 | 0.01 | -0.01 | 0.01 | 2.256 | 0.008 | 0.31 | 14.8 |
| 3.8 | 5.42 | 5.87 | 4.40 | 0.01 | -0.19 | 0.01 | 0.03 | 0.06 | 0.04 | 0.01 | -0.01 | 0.02 | 2.287 | 0.010 | 0.37 | 15.3 |
| 3.9 | 5.62 | 6.10 | 4.48 | 0.01 | -0.20 | 0.00 | 0.04 | 0.07 | 0.04 | 0.01 | -0.01 | 0.02 | 2.324 | 0.011 | 0.42 | 15.8 |
| 4.0 | 5.86 | 6.41 | 4.57 | 0.01 | -0.22 | -0.01 | 0.05 | 0.09 | 0.05 | -0.01 | -0.01 | 0.02 | 2.369 | 0.013 | 0.53 | 16.4 |
| 4.1 | 6.15 | 6.79 | 4.67 | 0.04 | -0.26 | -0.02 | 0.09 | 0.21 | 0.07 | 0.01 | -0.01 | 0.01 | 2.423 | 0.026 | 1.07 | 17.1 |
| 4.2 | 6.46 | 7.06 | 4.77 | 0.03 | -0.30 | -0.03 | 0.15 | 0.41 | 0.09 | 0.03 | -0.02 | -0.01 | 2.469 | 0.044 | 1.89 | 17.8 |
| 4.3 | 6.84 | 7.36 | 4.87 | 0.02 | -0.34 | -0.02 | 0.18 | 0.44 | 0.12 | 0.03 | -0.03 | -0.05 | 2.521 | 0.049 | 2.13 | 18.5 |
| 4.4 | 7.42 | 7.89 | 4.97 | 0.02 | -0.40 | 0.03 | 0.20 | 0.43 | 0.12 | 0.03 | -0.04 | -0.05 | 2.600 | 0.048 | 2.16 | 19.5 |
| 4.5 | 8.30 | 8.65 | 5.12 | 0.00 | -0.49 | 0.06 | 0.35 | 0.48 | 0.11 | 0.05 | -0.04 | -0.03 | 2.713 | 0.058 | 2.65 | 20.9 |
| 4.6 | 9.78 | 9.98 | 5.32 | 0.02 | -0.68 | 0.07 | 1.03 | 0.49 | 0.14 | 0.02 | -0.12 | 0.00 | 2.893 | 0.096 | 4.48 | 23.1 |
| 4.7 | 10.59 | 12.58 | 5.52 | -0.01 | -0.75 | 0.08 | 3.41 | 1.87 | 0.23 | 0.11 | -0.41 | 0.01 | 3.107 | 0.296 | 14.08 | 25.8 |
| 4.8 | 9.86 | 13.17 | 5.69 | -0.12 | -0.71 | 0.11 | 4.95 | 5.88 | 0.31 | -0.02 | -0.54 | 0.06 | 3.150 | 0.589 | 28.66 | 27.2 |
| 4.9 | 9.66 | 12.11 | 5.87 | 0.09 | -0.70 | 0.05 | 6.58 | 8.06 | 0.38 | -0.10 | -0.82 | 0.11 | 3.139 | 0.798 | 39.63 | 28.5 |
| 5.0 | 7.75 | 10.76 | 6.11 | 0.08 | -0.47 | 0.03 | 8.66 | 11.70 | 0.41 | 0.10 | -1.02 | 0.07 | 3.078 | 1.125 | 56.99 | 30.5 |
| 5.1 | 5.17 | 6.48 | 6.46 | 0.03 | -0.19 | 0.09 | 8.03 | 12.55 | 0.49 | 0.05 | -1.03 | 0.10 | 2.766 | 1.270 | 65.64 | 30.5 |
| 5.2 | 5.33 | 4.70 | 6.91 | 0.06 | -0.18 | 0.03 | 6.99 | 12.01 | 0.64 | 0.19 | -0.88 | 0.20 | 2.673 | 1.225 | 64.54 | 30.0 |
| 5.3 | 5.31 | 3.19 | 7.48 | -0.17 | -0.35 | -0.03 | 7.85 | 12.27 | 0.95 | 0.19 | -1.04 | 0.20 | 2.659 | 1.321 | 70.94 | 31.7 |
| 5.4 | 4.41 | -0.13 | 8.04 | -0.22 | -0.26 | -0.10 | 8.60 | 12.76 | 1.57 | 0.01 | -1.48 | 0.24 | 2.529 | 1.511 | 82.71 | 34.4 |
| 5.5 | 3.44 | -2.98 | 8.51 | -0.11 | 0.18 | -0.18 | 9.10 | 9.42 | 2.33 | -0.11 | -1.83 | 0.22 | 2.297 | 1.513 | 84.33 | 36.5 |
| 5.6 | 1.54 | -2.54 | 9.05 | -0.01 | 0.85 | -0.33 | 10.09 | 6.93 | 3.64 | -0.07 | -1.91 | 0.20 | 2.244 | 1.534 | 87.06 | 37.7 |
| 5.7 | -1.38 | -2.09 | 8.38 | -0.01 | 1.52 | -0.43 | 8.93 | 5.57 | 5.51 | 0.06 | -1.54 | -0.04 | 2.062 | 1.617 | 93.44 | 38.8 |
| 5.8 | -2.30 | -1.46 | 6.90 | -0.18 | 1.77 | -0.27 | 6.17 | 5.02 | 6.27 | 0.02 | -0.89 | -0.21 | 1.865 | 1.560 | 91.73 | 37.7 |
| 5.9 | -1.49 | -1.60 | 5.76 | -0.16 | 1.65 | -0.18 | 4.89 | 5.03 | 6.08 | -0.22 | -0.46 | -0.13 | 1.774 | 1.503 | 89.87 | 36.0 |
| 6.0 | -1.62 | -2.53 | 5.50 | 0.12 | 1.61 | -0.27 | 4.18 | 4.02 | 5.87 | -0.23 | -0.25 | -0.23 | 1.607 | 1.460 | 88.77 | 38.2 |
| 6.1 | -1.24 | -2.08 | 5.14 | 0.21 | 1.58 | -0.06 | 2.97 | 2.28 | 6.31 | -0.02 | 0.10 | -0.40 | 1.501 | 1.282 | 79.29 | 38.4 |
| 6.2 | -0.17 | -0.95 | 4.25 | 0.07 | 1.32 | 0.14 | 2.53 | 1.47 | 6.17 | 0.12 | 0.30 | -0.23 | 1.515 | 1.118 | 70.28 | 30.5 |
| 6.3 | 0.08 | 0.13 | 4.39 | -0.03 | 1.28 | 0.08 | 3.08 | 1.24 | 5.91 | 0.09 | 0.32 | -0.13 | 1.624 | 1.050 | 67.07 | 22.6 |
| 6.4 | -0.52 | 1.26 | 4.11 | -0.08 | 1.23 | 0.11 | 2.64 | 1.42 | 6.50 | 0.03 | 0.56 | -0.14 | 1.657 | 1.062 | 68.90 | 22.2 |
| 6.5 | -0.03 | 2.21 | 3.38 | -0.04 | 1.04 | 0.14 | 1.65 | 2.68 | 6.80 | -0.04 | 0.69 | -0.07 | 1.732 | 1.071 | 70.56 | 22.2 |
| 6.6 | 0.90 | 1.19 | 2.53 | 0.00 | 0.92 | 0.12 | 1.50 | 4.35 | 6.65 | -0.03 | 0.78 | 0.02 | 1.729 | 1.205 | 80.59 | 21.3 |
| 6.7 | 1.75 | -0.63 | 2.06 | 0.01 | 0.73 | 0.02 | 1.73 | 3.81 | 6.22 | 0.01 | 0.88 | 0.07 | 1.600 | 1.225 | 83.15 | 22.9 |
| 6.8 | 2.56 | -0.56 | 1.89 | -0.05 | 0.55 | -0.09 | 3.03 | 2.44 | 5.90 | 0.03 | 0.90 | 0.00 | 1.628 | 1.164 | 80.22 | 23.8 |
| 6.9 | 1.10 | -0.17 | 1.80 | -0.05 | 0.39 | -0.10 | 4.76 | 2.44 | 5.84 | -0.10 | 0.84 | -0.10 | 1.636 | 1.329 | 92.94 | 25.9 |
| 7.0 | -0.89 | -0.45 | 1.49 | 0.09 | 0.32 | 0.02 | 3.71 | 2.20 | 6.05 | -0.03 | 0.82 | -0.23 | 1.420 | 1.403 | 99.54 | 29.8 |
| 7.1 | -0.66 | -0.35 | 0.79 | 0.00 | 0.22 | 0.18 | 2.22 | 1.73 | 5.83 | 0.04 | 0.73 | -0.13 | 1.262 | 1.291 | 92.91 | 28.3 |
| 7.2 | -0.14 | -0.21 | 0.68 | 0.01 | 0.30 | 0.14 | 2.06 | 1.54 | 5.44 | -0.04 | 0.75 | -0.02 | 1.250 | 1.206 | 88.02 | 24.9 |
| 7.3 | -0.24 | -0.18 | 0.43 | 0.06 | 0.20 | 0.12 | 1.91 | 1.21 | 5.54 | 0.04 | 0.94 | 0.00 | 1.202 | 1.200 | 88.80 | 25.3 |
| 7.4 | -0.18 | 0.15 | -0.21 | -0.03 | -0.12 | 0.07 | 1.57 | 0.90 | 5.39 | 0.04 | 0.98 | 0.06 | 1.128 | 1.161 | 87.11 | 22.4 |
| 7.5 | -0.09 | 0.43 | -0.71 | -0.01 | -0.32 | 0.01 | 1.25 | 0.89 | 4.88 | 0.00 | 0.73 | 0.01 | 1.053 | 1.110 | 84.35 | 20.1 |
| 7.6 | 0.19 | 0.53 | -0.95 | -0.01 | -0.31 | 0.04 | 0.95 | 0.84 | 4.21 | 0.00 | 0.55 | -0.03 | 0.981 | 1.019 | 78.52 | 17.6 |
| 7.7 | 0.47 | 0.71 | -0.83 | 0.00 | -0.26 | 0.07 | 0.86 | 0.73 | 3.75 | -0.01 | 0.48 | -0.01 | 0.974 | 0.913 | 71.25 | 14.6 |
| 7.8 | 0.64 | 0.86 | -0.88 | 0.03 | -0.30 | 0.07 | 0.82 | 0.73 | 3.47 | 0.03 | 0.45 | 0.02 | 0.974 | 0.859 | 67.93 | 13.6 |
| 7.9 | 0.81 | 0.95 | -0.89 | -0.03 | -0.29 | 0.06 | 0.75 | 0.68 | 3.19 | 0.07 | 0.38 | 0.03 | 0.962 | 0.799 | 63.96 | 12.9 |
| 8.0 | 1.00 | 1.13 | -1.01 | -0.07 | -0.31 | 0.06 | 0.68 | 0.58 | 2.84 | 0.02 | 0.35 | 0.05 | 0.946 | 0.722 | 58.51 | 12.6 |
| 8.1 | 1.33 | 1.40 | -0.93 | -0.07 | -0.33 | 0.02 | 0.73 | 0.67 | 2.43 | -0.02 | 0.29 | 0.08 | 1.002 | 0.637 | 52.30 | 12.7 |
| 8.2 | 1.38 | 1.37 | -0.83 | -0.05 | -0.33 | -0.04 | 1.13 | 0.92 | 2.18 | -0.07 | 0.23 | 0.04 | 1.046 | 0.674 | 56.06 | 13.6 |
| 8.3 | 1.03 | 1.17 | -0.86 | 0.04 | -0.33 | 0.00 | 1.16 | 0.81 | 1.93 | -0.05 | 0.17 | -0.02 | 0.955 | 0.681 | 57.31 | 14.0 |
| 8.4 | 0.97 | 1.26 | -0.83 | 0.03 | -0.29 | 0.04 | 0.90 | 0.60 | 1.45 | 0.02 | 0.10 | 0.01 | 0.882 | 0.558 | 47.52 | 13.7 |
| 8.5 | 1.03 | 1.40 | -0.48 | -0.01 | -0.25 | 0.02 | 0.70 | 0.51 | 1.03 | 0.03 | 0.10 | 0.02 | 0.906 | 0.412 | 35.48 | 11.8 |
| 8.6 | 1.19 | 1.57 | -0.09 | -0.03 | -0.25 | 0.02 | 0.55 | 0.44 | 0.91 | 0.01 | 0.07 | 0.02 | 0.996 | 0.318 | 27.74 | 8.2 |
| 8.7 | 1.37 | 1.78 | 0.11 | -0.03 | -0.25 | 0.02 | 0.45 | 0.44 | 0.86 | 0.00 | 0.02 | 0.04 | 1.077 | 0.271 | 23.89 | 6.6 |
| 8.8 | 1.59 | 1.91 | 0.32 | -0.04 | -0.19 | -0.01 | 0.46 | 0.54 | 0.74 | 0.00 | -0.02 | 0.06 | 1.157 | 0.251 | 22.42 | 5.1 |
| 8.9 | 1.73 | 1.99 | 0.55 | -0.05 | -0.13 | -0.03 | 0.52 | 0.57 | 0.67 | -0.03 | -0.01 | 0.04 | 1.217 | 0.241 | 21.75 | 3.9 |
| 9.0 | 1.83 | 2.09 | 0.81 | -0.02 | -0.11 | -0.04 | 0.57 | 0.59 | 0.64 | -0.04 | 0.02 | 0.01 | 1.277 | 0.234 | 21.38 | 3.4 |
| 9.1 | 1.93 | 2.25 | 1.05 | 0.00 | -0.11 | -0.02 | 0.62 | 0.64 | 0.70 | -0.04 | 0.03 | 0.00 | 1.343 | 0.242 | 22.36 | 3.7 |
| 9.2 | 2.01 | 2.39 | 1.20 | 0.02 | -0.12 | -0.02 | 0.70 | 0.80 | 0.83 | -0.03 | 0.03 | 0.00 | 1.393 | 0.278 | 25.95 | 4.4 |
| 9.3 | 2.03 | 2.37 | 1.24 | 0.01 | -0.12 | -0.01 | 0.73 | 1.00 | 0.89 | 0.00 | 0.01 | -0.02 | 1.406 | 0.311 | 29.36 | 4.8 |
| 9.4 | 2.12 | 2.27 | 1.33 | 0.00 | -0.11 | 0.00 | 0.74 | 1.05 | 0.88 | 0.01 | -0.02 | 0.00 | 1.417 | 0.314 | 29.94 | 4.8 |
| 9.5 | 2.25 | 2.30 | 1.46 | -0.03 | -0.09 | 0.00 | 0.81 | 1.02 | 0.91 | 0.02 | -0.04 | 0.00 | 1.449 | 0.314 | 30.25 | 5.1 |
| 9.6 | 2.29 | 2.36 | 1.58 | -0.04 | -0.04 | 0.00 | 0.99 | 1.07 | 1.00 | -0.01 | -0.05 | 0.02 | 1.482 | 0.344 | 33.51 | 5.7 |
| 9.7 | 2.21 | 2.38 | 1.62 | -0.04 | 0.00 | -0.03 | 1.05 | 1.14 | 1.07 | -0.03 | -0.02 | 0.03 | 1.485 | 0.366 | 35.99 | 6.0 |
| 9.8 | 2.22 | 2.37 | 1.72 | -0.01 | 0.03 | -0.06 | 1.05 | 1.20 | 1.11 | -0.06 | 0.04 | -0.01 | 1.498 | 0.374 | 37.15 | 6.2 |
| 9.9 | 2.28 | 2.38 | 1.78 | 0.04 | -0.03 | -0.02 | 1.07 | 1.21 | 1.22 | -0.03 | 0.08 | -0.05 | 1.515 | 0.385 | 38.63 | 6.5 |
| 10.0 | 2.31 | 2.43 | 1.84 | 0.00 | -0.06 | 0.00 | 1.15 | 1.24 | 1.30 | 0.04 | 0.04 | -0.02 | 1.535 | 0.400 | 40.53 | 6.9 |
| 10.1 | 2.34 | 2.50 | 1.85 | -0.06 | -0.05 | 0.00 | 1.21 | 1.31 | 1.44 | -0.01 | 0.02 | -0.03 | 1.553 | 0.424 | 43.42 | 7.4 |
| 10.2 | 2.36 | 2.54 | 1.82 | -0.04 | -0.01 | -0.01 | 1.31 | 1.44 | 1.51 | -0.06 | 0.03 | 0.00 | 1.564 | 0.454 | 46.96 | 7.9 |
| 10.3 | 2.34 | 2.51 | 1.85 | 0.01 | 0.00 | -0.05 | 1.40 | 1.57 | 1.55 | -0.06 | 0.05 | -0.03 | 1.568 | 0.480 | 50.10 | 8.2 |
| 10.4 | 2.29 | 2.42 | 1.88 | 0.01 | 0.00 | -0.02 | 1.48 | 1.69 | 1.68 | -0.01 | 0.09 | -0.08 | 1.570 | 0.515 | 54.32 | 8.7 |
| 10.5 | 2.24 | 2.32 | 1.84 | -0.04 | -0.05 | 0.02 | 1.58 | 1.73 | 1.85 | -0.06 | 0.12 | -0.07 | 1.560 | 0.550 | 58.57 | 9.1 |
| 10.6 | 2.03 | 2.22 | 1.66 | 0.05 | -0.09 | 0.03 | 1.62 | 1.77 | 1.97 | -0.11 | 0.09 | -0.07 | 1.521 | 0.588 | 63.15 | 9.4 |
| 10.7 | 1.97 | 2.14 | 1.50 | 0.12 | -0.10 | 0.06 | 1.42 | 1.70 | 1.91 | -0.02 | 0.08 | -0.08 | 1.480 | 0.566 | 61.43 | 8.8 |
| 10.8 | 2.06 | 2.13 | 1.48 | 0.06 | -0.13 | 0.10 | 1.39 | 1.71 | 1.88 | 0.08 | 0.07 | -0.06 | 1.484 | 0.558 | 61.12 | 8.7 |
| 10.9 | 2.10 | 2.08 | 1.43 | -0.05 | -0.17 | 0.11 | 1.40 | 1.66 | 1.88 | 0.08 | 0.01 | -0.02 | 1.476 | 0.558 | 61.65 | 8.7 |
| 11.0 | 2.12 | 2.12 | 1.39 | -0.07 | -0.13 | 0.14 | 1.43 | 1.68 | 1.87 | -0.01 | -0.05 | 0.01 | 1.480 | 0.560 | 62.42 | 8.8 |
| 11.1 | 2.16 | 2.04 | 1.36 | -0.05 | -0.09 | 0.12 | 1.47 | 1.71 | 1.90 | -0.05 | -0.08 | 0.09 | 1.477 | 0.573 | 64.50 | 8.9 |
| 11.2 | 2.11 | 2.01 | 1.21 | -0.01 | -0.01 | 0.04 | 1.55 | 1.62 | 1.93 | -0.05 | -0.09 | 0.11 | 1.455 | 0.583 | 66.19 | 9.0 |
| 11.3 | 2.03 | 2.11 | 1.12 | -0.03 | 0.03 | -0.01 | 1.51 | 1.59 | 1.79 | -0.04 | 0.00 | 0.08 | 1.440 | 0.566 | 64.87 | 8.7 |
| 11.4 | 2.08 | 2.13 | 1.11 | 0.00 | -0.02 | 0.00 | 1.42 | 1.68 | 1.68 | -0.08 | 0.02 | 0.03 | 1.441 | 0.552 | 63.82 | 8.5 |
| 11.5 | 2.19 | 2.08 | 1.21 | 0.03 | -0.01 | 0.03 | 1.49 | 1.73 | 1.60 | -0.05 | -0.01 | 0.05 | 1.459 | 0.550 | 64.16 | 8.5 |
| 11.6 | 2.11 | 2.02 | 1.28 | 0.00 | 0.02 | 0.00 | 1.58 | 1.72 | 1.65 | -0.05 | 0.05 | 0.07 | 1.457 | 0.566 | 66.58 | 8.6 |
| 11.7 | 2.10 | 2.01 | 1.26 | 0.04 | -0.03 | -0.01 | 1.50 | 1.70 | 1.74 | -0.08 | 0.08 | 0.03 | 1.453 | 0.566 | 67.12 | 8.6 |
| 11.8 | 2.18 | 2.00 | 1.15 | 0.08 | -0.07 | 0.02 | 1.52 | 1.70 | 1.76 | -0.06 | 0.05 | 0.04 | 1.451 | 0.573 | 68.52 | 8.9 |
| 11.9 | 2.20 | 1.94 | 1.10 | 0.09 | -0.07 | -0.02 | 1.58 | 1.67 | 1.70 | -0.02 | 0.03 | 0.09 | 1.441 | 0.573 | 69.11 | 8.8 |
| 12.0 | 2.25 | 1.97 | 1.08 | 0.08 | -0.08 | -0.06 | 1.62 | 1.57 | 1.67 | 0.02 | 0.02 | 0.04 | 1.443 | 0.562 | 68.31 | 8.7 |
| 12.1 | 2.29 | 2.08 | 1.03 | 0.04 | -0.09 | -0.04 | 1.78 | 1.57 | 1.62 | 0.02 | 0.00 | 0.02 | 1.457 | 0.569 | 69.79 | 9.0 |
| 12.2 | 2.14 | 2.13 | 1.04 | 0.06 | -0.06 | -0.05 | 1.89 | 1.63 | 1.59 | 0.01 | -0.03 | 0.01 | 1.453 | 0.586 | 72.49 | 9.1 |
| 12.3 | 2.04 | 2.14 | 0.98 | 0.04 | -0.03 | -0.05 | 1.83 | 1.67 | 1.57 | 0.05 | -0.02 | 0.00 | 1.437 | 0.587 | 73.20 | 9.1 |
| 12.4 | 2.08 | 2.18 | 0.93 | 0.01 | -0.04 | -0.04 | 1.81 | 1.68 | 1.48 | 0.03 | 0.00 | -0.03 | 1.436 | 0.577 | 72.55 | 9.0 |
| 12.5 | 2.11 | 2.23 | 0.96 | 0.02 | -0.05 | 0.00 | 1.86 | 1.74 | 1.36 | 0.01 | -0.01 | -0.05 | 1.447 | 0.571 | 72.39 | 8.8 |
| 12.6 | 2.06 | 2.26 | 1.04 | 0.04 | -0.05 | 0.03 | 1.98 | 1.86 | 1.34 | 0.02 | -0.02 | 0.00 | 1.461 | 0.592 | 75.59 | 9.1 |
| 12.7 | 1.90 | 2.17 | 1.04 | 0.02 | -0.03 | -0.02 | 1.96 | 1.94 | 1.29 | 0.04 | -0.04 | 0.02 | 1.437 | 0.603 | 77.62 | 9.0 |
| 12.8 | 1.96 | 2.17 | 1.12 | 0.01 | 0.01 | -0.02 | 1.87 | 1.93 | 1.25 | 0.04 | -0.03 | -0.02 | 1.445 | 0.582 | 75.50 | 8.7 |
| 12.9 | 2.01 | 2.18 | 1.17 | -0.02 | 0.02 | 0.00 | 2.00 | 2.04 | 1.26 | 0.04 | 0.01 | -0.02 | 1.466 | 0.602 | 78.67 | 9.1 |
| 13.0 | 1.88 | 2.06 | 1.22 | -0.02 | 0.00 | 0.01 | 2.08 | 2.10 | 1.27 | 0.00 | 0.05 | -0.02 | 1.453 | 0.626 | 82.51 | 9.3 |
| 13.1 | 1.83 | 2.05 | 1.23 | 0.01 | -0.06 | 0.02 | 2.01 | 2.08 | 1.30 | 0.00 | 0.06 | -0.02 | 1.446 | 0.621 | 82.42 | 9.2 |
| 13.2 | 1.87 | 2.00 | 1.25 | -0.01 | -0.10 | 0.03 | 2.09 | 2.17 | 1.31 | 0.04 | 0.01 | 0.00 | 1.453 | 0.639 | 85.44 | 9.5 |
| 13.5 | 1.59 | 1.84 | 1.27 | 0.01 | 0.00 | -0.04 | 2.09 | 2.18 | 1.36 | -0.01 | -0.04 | 0.01 | 1.415 | 0.662 | 90.65 | 9.7 |
| 14.0 | 1.61 | 1.85 | 1.29 | -0.06 | 0.03 | -0.03 | 1.92 | 2.07 | 1.26 | -0.02 | 0.01 | 0.05 | 1.405 | 0.623 | 88.42 | 8.9 |
| 14.5 | 1.33 | 1.78 | 1.45 | 0.04 | -0.04 | -0.02 | 2.09 | 2.56 | 1.37 | -0.02 | 0.07 | -0.01 | 1.421 | 0.706 | 103.82 | 10.6 |
| 15.0 | 1.27 | 1.45 | 1.35 | 0.02 | -0.07 | 0.01 | 1.85 | 2.62 | 1.50 | -0.04 | 0.06 | -0.04 | 1.373 | 0.726 | 110.34 | 10.7 |
| 15.5 | 1.42 | 1.06 | 1.34 | 0.03 | -0.10 | 0.00 | 1.88 | 2.49 | 1.69 | -0.01 | 0.02 | 0.04 | 1.353 | 0.747 | 117.40 | 11.3 |
| 16.0 | 1.32 | 0.89 | 1.15 | -0.01 | -0.12 | -0.04 | 2.09 | 2.31 | 1.79 | -0.03 | -0.01 | 0.04 | 1.316 | 0.784 | 127.08 | 12.0 |
| 16.5 | 1.16 | 0.70 | 0.96 | 0.08 | -0.03 | 0.01 | 2.07 | 2.38 | 1.86 | 0.04 | -0.19 | -0.08 | 1.274 | 0.826 | 138.06 | 13.0 |
| 17.0 | 1.08 | 0.31 | 0.66 | 0.02 | 0.09 | -0.03 | 2.22 | 2.22 | 1.76 | 0.03 | -0.09 | 0.01 | 1.196 | 0.864 | 148.85 | 14.4 |
| 17.5 | 0.79 | 0.28 | 0.57 | 0.06 | 0.07 | 0.00 | 2.05 | 1.81 | 1.56 | -0.01 | -0.08 | 0.01 | 1.104 | 0.819 | 145.31 | 13.6 |
| 18.0 | 0.58 | 0.40 | 0.52 | -0.04 | 0.09 | 0.00 | 2.04 | 1.73 | 1.38 | 0.06 | -0.01 | 0.02 | 1.070 | 0.802 | 146.40 | 13.2 |
| 18.5 | 0.47 | 0.32 | 0.47 | -0.01 | 0.11 | 0.01 | 1.85 | 1.54 | 1.30 | 0.03 | -0.01 | 0.00 | 1.009 | 0.775 | 145.27 | 12.9 |
| 19.0 | 0.28 | 0.43 | 0.53 | -0.01 | 0.07 | -0.01 | 1.85 | 1.47 | 1.22 | -0.09 | 0.06 | -0.06 | 0.995 | 0.760 | 146.30 | 12.6 |
| 19.5 | 0.29 | 0.39 | 0.53 | 0.01 | 0.02 | 0.03 | 1.68 | 1.43 | 1.14 | 0.06 | 0.08 | 0.05 | 0.969 | 0.732 | 144.58 | 12.1 |
| 20.0 | 0.18 | 0.36 | 0.53 | -0.07 | -0.01 | -0.02 | 1.48 | 1.28 | 1.04 | -0.02 | 0.04 | 0.05 | 0.915 | 0.693 | 140.46 | 11.8 |
| 20.5 | 0.02 | 0.23 | 0.52 | 0.03 | 0.02 | -0.01 | 1.47 | 1.43 | 1.00 | -0.10 | 0.04 | -0.04 | 0.888 | 0.730 | 151.64 | 13.3 |
| 21.0 | -0.08 | 0.05 | 0.56 | 0.06 | 0.02 | -0.01 | 1.17 | 1.38 | 0.91 | 0.03 | 0.06 | 0.00 | 0.820 | 0.704 | 149.75 | 14.2 |
| 21.5 | 0.03 | 0.12 | 0.55 | 0.02 | -0.05 | -0.03 | 1.00 | 1.08 | 0.91 | 0.06 | 0.06 | -0.01 | 0.792 | 0.630 | 137.22 | 12.7 |
| 22.0 | 0.15 | 0.15 | 0.60 | -0.05 | -0.06 | -0.01 | 0.87 | 0.96 | 0.91 | 0.00 | -0.01 | -0.02 | 0.792 | 0.575 | 128.12 | 11.2 |
| 22.5 | 0.22 | 0.22 | 0.61 | -0.03 | -0.02 | -0.01 | 0.77 | 0.86 | 0.95 | -0.02 | 0.00 | -0.01 | 0.800 | 0.538 | 122.69 | 10.0 |
| 23.0 | 0.29 | 0.28 | 0.53 | 0.03 | 0.00 | -0.03 | 0.77 | 0.83 | 0.96 | -0.02 | 0.01 | -0.02 | 0.804 | 0.529 | 123.42 | 9.3 |
| 23.5 | 0.33 | 0.29 | 0.51 | 0.00 | -0.06 | 0.01 | 0.75 | 0.85 | 0.84 | 0.01 | 0.04 | -0.01 | 0.798 | 0.510 | 121.56 | 8.8 |
| 24.0 | 0.37 | 0.30 | 0.52 | 0.00 | -0.06 | -0.01 | 0.78 | 0.85 | 0.81 | 0.00 | 0.00 | -0.01 | 0.806 | 0.503 | 122.29 | 8.4 |
| 24.5 | 0.34 | 0.23 | 0.50 | 0.01 | -0.04 | -0.02 | 0.72 | 0.77 | 0.75 | 0.00 | -0.04 | 0.00 | 0.771 | 0.486 | 120.71 | 8.8 |
| 25.0 | 0.33 | 0.27 | 0.56 | 0.01 | -0.04 | 0.00 | 0.72 | 0.69 | 0.73 | 0.01 | -0.05 | -0.03 | 0.774 | 0.461 | 116.70 | 8.1 |

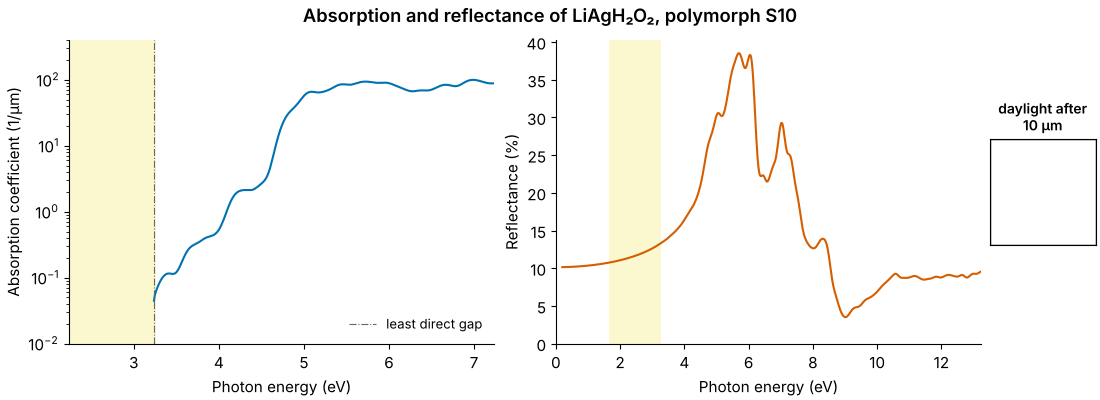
The absorption coefficient of the mean permittivity (left), and the reflectance face on as a mean over polarisations, smoothed by 0.05 eV (middle), moved up by 1.02 eV to HSE06's gap. Yellow marks the visible range. The square is the colour of daylight after 10 µm of the crystal, with no loss to reflection.

Daylight that has passed 10 µm of the crystal has the CIELAB coordinates L* 100, a* 0, b* 0, which is colourless. With no shift it has L* 89, a* 9, b* 81, which is yellow. Daylight and the eye are the CIE's standards, D65 and the observer of 1931. Excitons, which are left out, absorb below the gap, and so could colour it.

These are the most prominent peaks of the mean ε₂ between bands below 13 eV, after smoothing by 0.1 eV. The shares are those of the transitions within 0.25 eV of each, by the shells on which they start and end.

| Energy (eV) | ε₂ | Largest shares |
| --- | --- | --- |
| 5.40 | 7.22 | Ag d → O p 20%, Ag d → Ag p 16% and Ag d → Ag d 15% |

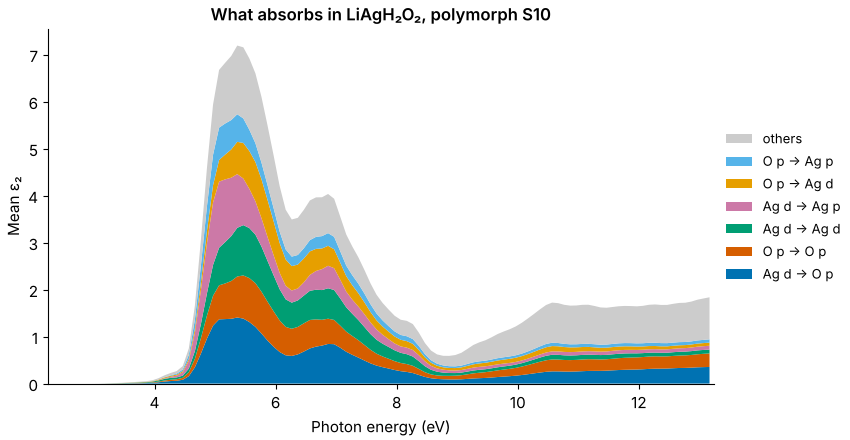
The mean ε₂, moved up by 1.02 eV to HSE06's gap, smoothed by 0.1 eV and split by the shells on which its transitions start and end. The shares are those at the coarser mesh's points, by the states' weights in the atoms' spheres.

#### Energy loss and films

A fast electron loses energy in proportion to −Im(1/ε), which peaks at a plasmon, where ε₁ passes through zero. A peak at which ε₁ stays far from zero comes from transitions between bands, and the main plasmon can lie above the range shown. Local fields, which are left out, move such peaks, and transitions above 30 eV count here only by their static part. The curve is highest near the end of its range, and isn't reliable there, since local fields can damp such a rise strongly and the calculated bands are running out.

A free-standing film of thickness d passes the share |(1 − r²) e^(iδ) / (1 − r² e^(2iδ))|² of the light, with r = (√ε − 1)/(√ε + 1) and δ = 2π √ε d/λ. The table gives it in %, for the mean permittivity.

| Wavelength (nm) | 50 nm | 200 nm | 1000 nm |
| --- | --- | --- | --- |
| 193 | 3.0 | 0.0 | 0.0 |
| 248 | 3.1 | 0.0 | 0.0 |
| 355 | 60.0 | 55.9 | 54.1 |
| 405 | 59.9 | 95.3 | 60.7 |
| 486 | 63.7 | 70.1 | 63.8 |
| 589 | 69.6 | 68.2 | 84.6 |
| 656 | 73.1 | 82.4 | 97.7 |
| 1064 | 86.6 | 77.8 | 72.4 |
| 1550 | 93.0 | 66.2 | 66.2 |
| 2500 | 97.1 | 74.3 | 67.0 |

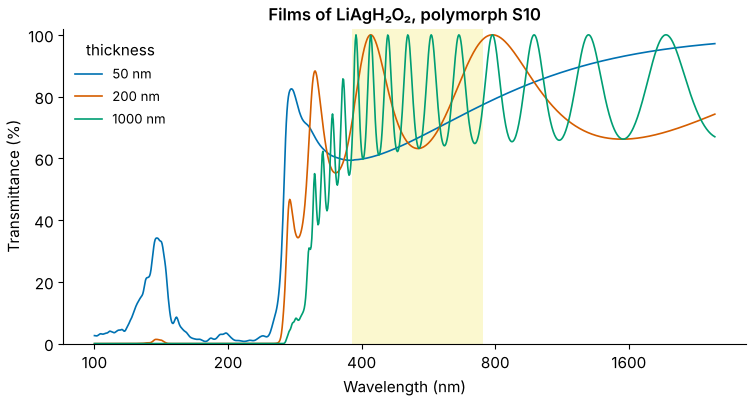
The transmittance of free-standing films of fine grains, with their interference fringes, moved up by 1.02 eV to HSE06's gap. Yellow marks the visible range.

#### Refractive index

Under the gap the principal indices are the roots of the tensor's eigenvalues, and the birefringence is the greatest less the least. The lattice's part, which lowers the index in the infrared, is left out.

| Wavelength (nm) | Least | Middle | Greatest | Mean | Birefringence |
| --- | --- | --- | --- | --- | --- |
| 405 | 1.994 | 2.139 | 2.203 | 2.112 | 0.209 |
| 486 | 1.948 | 2.064 | 2.120 | 2.044 | 0.172 |
| 589 | 1.920 | 2.020 | 2.072 | 2.004 | 0.152 |
| 656 | 1.909 | 2.003 | 2.054 | 1.989 | 0.145 |
| 1064 | 1.883 | 1.965 | 2.012 | 1.953 | 0.129 |
| 1550 | 1.875 | 1.954 | 2.000 | 1.943 | 0.124 |
| 2500 | 1.871 | 1.947 | 1.993 | 1.937 | 0.122 |
| 5000 | 1.869 | 1.945 | 1.990 | 1.935 | 0.121 |

The Abbe number is (n₅₈₉ − 1)/(n₄₈₆ − n₆₅₆) = 1.0039/0.05545 = 18. Infrared phonons and excitons, which are missing, would both lower it.

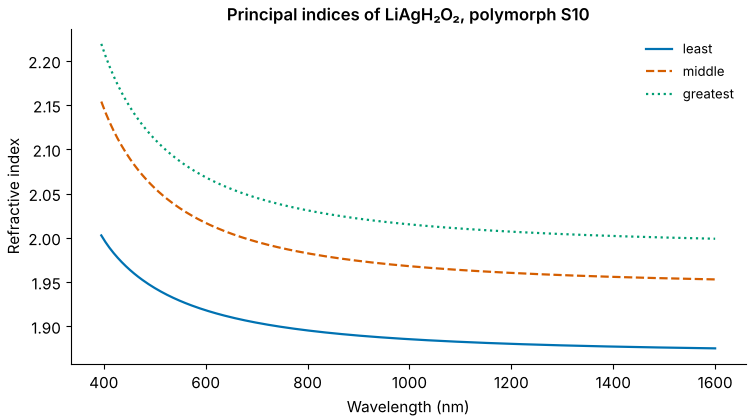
The three principal refractive indices where the crystal doesn't absorb by direct transitions, moved up by 1.02 eV to HSE06's gap. The lattice's part is left out.

Up to 2.43 eV the mean permittivity fits Sellmeier's form n² = 2.0287 + 1.7132 λ²/(λ² − 0.04843), with λ in µm, and misses by 5.4e-05 as a root mean square. From it come the group index, n − λ dn/dλ, and the dispersion of the group velocity, λ³/(2πc²) d²n/dλ². The lattice's part, which turns the dispersion negative in the infrared, is left out.

| Wavelength (nm) | Index | Group index | Dispersion (fs²/mm) |
| --- | --- | --- | --- |
| 589 | 2.005 | 2.166 | 600 |
| 656 | 1.990 | 2.113 | 492 |
| 1064 | 1.954 | 1.995 | 244 |
| 1550 | 1.943 | 1.962 | 156 |
| 2500 | 1.938 | 1.945 | 93 |

#### Excitons

The gap is indirect, so this is the exciton between the two band edges, and not the one that light makes directly. The band structure's run gave the edges' curvatures along x, y and z, as inverse masses in units of the free electron's: 0.525, 2.383, 0.766 for holes and 0.777, 0.682, 3.108 for electrons. Their means are 1.225 and 1.522, so the reduced mass is μ = 1/(1.225 + 1.522) = 0.364. With the electronic permittivity ε = 3.74, the hydrogen model binds an exciton by 13.606 eV × μ/ε² = 354 meV, at a radius of 0.529 Å × ε/μ = 5.4 Å. That radius is under 8 Å, the least at which the model is trusted here, so the number only says that the exciton is tightly bound.

#### As a solar absorber

A film of thickness d with a mirror behind it absorbs the share 1 − exp(−2αd) of each energy in the standard spectrum AM1.5G (ASTM G173, 1000 W/m²), which gives its short-circuit current J. Its dark current is taken as the emission of a perfect absorber with its gap of 2.9940 eV, without spin–orbit coupling, at 300 K: J₀ = 2πq (kT)³ (x² + 2x + 2) exp(−x)/(h³c²) = 1.88e-44 mA/cm², with q the electron's charge and x the gap over kT. So a weak edge lowers the current, and isn't allowed to raise the open-circuit voltage, V = kT ln(J/J₀ + 1)/q. The efficiency is the greatest power on the diode's curve, J × V × the fill factor, over the sunlight's. All the sunlight above the gap would give 1.9 mA/cm² and 4.7%, which is Shockley and Queisser's limit. Defects, reflection and transport are left out.

| Thickness (nm) | J (mA/cm²) | Share of the light above the gap (%) | V (V) | Fill factor | Efficiency (%) |
| --- | --- | --- | --- | --- | --- |
| 50 | 0.02 | 1 | 2.498 | 0.943 | 0.0 |
| 100 | 0.03 | 2 | 2.515 | 0.943 | 0.1 |
| 200 | 0.07 | 3 | 2.533 | 0.943 | 0.2 |
| 500 | 0.15 | 8 | 2.554 | 0.944 | 0.4 |
| 1000 | 0.27 | 15 | 2.569 | 0.944 | 0.7 |
| 2000 | 0.45 | 24 | 2.582 | 0.944 | 1.1 |
| 5000 | 0.72 | 38 | 2.594 | 0.945 | 1.8 |

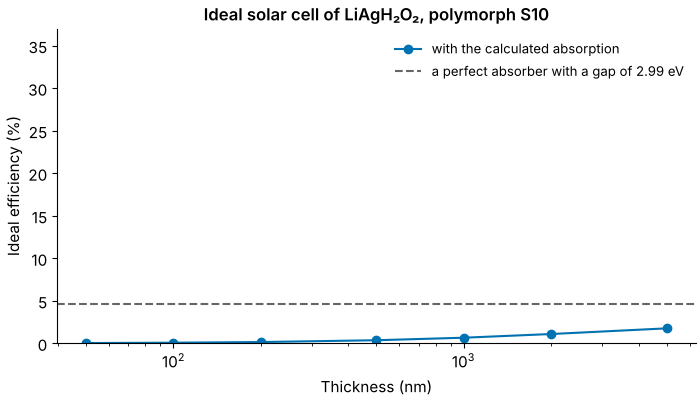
An ideal solar cell's efficiency against the film's thickness, with two passes of the light and a perfect absorber's dark current.

#### Error bars

Each value was found again from the coarser mesh's spectrum, and with the gap raised by its own error bar. Its error bar is the root of the sum of the two changes' squares. That covers the sampling of the Brillouin zone alone. The last column has each value with r²SCAN+rVV10's own gap, and so shows how much it hangs on the functional. Neither covers excitons, local fields or the lattice's motion.

|  | Finer mesh | Coarser mesh | Gap raised by its error bar | ± | With no shift |
| --- | --- | --- | --- | --- | --- |
| Mean electronic permittivity after the shift | 3.742 | 3.742 | 3.738 | 0.003 | 4.166 |
| Least principal permittivity | 3.491 | 3.491 | 3.489 | 0.003 | 3.830 |
| Greatest principal permittivity | 3.956 | 3.955 | 3.952 | 0.004 | 4.440 |
| Mean index at 589 nm | 2.0039 | 2.0038 | 2.0027 | 0.0013 | 2.1712 |
| Birefringence at 589 nm without local fields | 0.1517 | 0.1515 | 0.1512 | 0.0005 | 0.2217 |
| Abbe number | 18.1 | 18.1 | 18.2 | 0.1 | – |
| Energy at which absorption first reaches 1 per µm (eV) | 4.091 | 4.137 | 4.101 | 0.047 | 3.114 |
| Absorption 0.5 eV above the least direct gap (1/µm) | 0.33 | 0.42 | 0.33 | 0.09 | 0.23 |
| Absorption 1 eV above the least direct gap (1/µm) | 2.04 | 1.48 | 2.04 | 0.57 | 1.53 |
| Ideal solar efficiency of a 500 nm film (%) | 0.37 | 0.39 | 0.36 | 0.03 | 3.73 |
| Ideal solar efficiency of a 2 µm film (%) | 1.10 | 1.11 | 1.07 | 0.03 | 7.94 |
| Solar limit of a perfect absorber with the same gap (%) | 4.68 | 4.68 | 4.56 | 0.12 | 23.32 |
| Reflectance at 589 nm (%) | 11.17 | 11.17 | 11.15 | 0.02 | 13.63 |

The error bar of HSE06's gaps is the 0.0103 eV between its two meshes, and covers the mesh alone.

#### Limits

The least gap is 0.24 eV under the least direct one, and absorption between the two, which needs a phonon, is left out.

The shift rests on HSE06. Another hybrid can give another gap, which the error bars don't cover.

The exciton's radius is too small for the hydrogen model, so its binding is only a rough size.

Local fields differ between the axes, so they can change the birefringence by far more than its error bar here. A self-consistent response to a field includes them, and this spectrum doesn't.

Gaussians at a few k-points give the absorption just above the edge as separate bumps, and what they spill under the least direct gap is cut from ε₂ but kept in ε₁. So the onset and any thin film's efficiency are rough.



Further known sources of error: the limited number of empty bands.

## Carrier masses of LiAgH2O2 (S10)

The bands are VASP's, in r²SCAN, with a Hubbard U where the polymorph has one.

The values are those of state S10, which stands for the polymorph.

### The bands

The cell, in Å, is the one relaxed in r²SCAN+rVV10, with 24 atoms. Tensors below are in its Cartesian frame, directions in square brackets are the nearest short multiples of its vectors, within 8°, and k-points are fractions of its reciprocal vectors.

```
    5.5691     0.0059     0.0050
   -0.0084     5.8816    -0.0090
   -0.6589    -1.4951     6.7564
```

The density was found in r²SCAN with spin–orbit coupling, in VASP, with plane waves to 500 eV on a 5×5×4 mesh. rVV10, which serves the forces, is left out.

VASP printed these iterations, with the energy, its change and the residuals:

```
       N       E                     dE             d eps       ncg     rms          rms(c)
DAV:   1    -0.198293082048E+03   -0.19829E+03   -0.29611E+00 24960   0.141E+01    0.243E+00
DAV:   2    -0.198275380748E+03    0.17701E-01   -0.18151E-01 30010   0.378E+00    0.193E+00
DAV:   3    -0.198256475497E+03    0.18905E-01   -0.12186E-01 28800   0.294E+00    0.835E-01
DAV:   4    -0.198254848290E+03    0.16272E-02   -0.10766E-02 27730   0.132E+00    0.654E-01
DAV:   5    -0.198253409801E+03    0.14385E-02   -0.56701E-03 28000   0.761E-01    0.128E-01
DAV:   6    -0.198253355366E+03    0.54435E-04   -0.13899E-03 28930   0.283E-01    0.748E-02
DAV:   7    -0.198253414781E+03   -0.59415E-04   -0.71462E-05 14980   0.132E-01    0.427E-02
DAV:   8    -0.198253431368E+03   -0.16587E-04   -0.60122E-05 15020   0.819E-02    0.209E-02
DAV:   9    -0.198253460522E+03   -0.29154E-04   -0.45105E-05 12910   0.640E-02    0.787E-03
DAV:  10    -0.198253458178E+03    0.23448E-05   -0.19597E-05 12690   0.554E-02
   1 F= -.19825346E+03 E0= -.19825346E+03  d E =-.204407E-25  mag=    -0.0000     0.0000     0.0000
```

Transport needs the bands' slopes within a few kT of each edge, which a uniform mesh smooths over where a valley is narrow. So the levels were found on an 8×8×6 mesh, and its spacing was then halved, up to three times, wherever a band bends sharply near an edge. That gave 508 distinct k-points, 196 of them on the uniform mesh. 3 valence and 2 conduction bands come within 1.2 eV of the edges, and BoltzTraP2 fitted each by a Fourier series that reaches 170 Å in real space. The density, the levels and the fit took 5916 s on 60 CPUs (Intel Xeon).

These are the levels in eV that VASP returned at the 160 k-points that come nearest to either edge, with the nearest first. V1 is the highest valence level and C1 the lowest conduction level, and each stands for a pair of spinors.

| k | V3 | V2 | V1 | C1 | C2 |
| --- | --- | --- | --- | --- | --- |
| (0.5, 0, 0.5) | 0.9872 | 2.0170 | 2.3183 | 5.3336 | 5.3668 |
| (0, 0, 0) | 1.8348 | 1.9938 | 2.0450 | 4.3218 | 5.6761 |
| (0, 0.031, 0) | 1.8334 | 1.9381 | 2.0859 | 4.3253 | 5.6842 |
| (0.031, 0, 0) | 1.8225 | 1.9914 | 2.0485 | 4.3258 | 5.6724 |
| (0.031, −0.031, 0) | 1.8235 | 1.9480 | 2.0761 | 4.3281 | 5.6786 |
| (0.5, 0, 0) | 0.8754 | 2.0210 | 2.3106 | 5.0115 | 5.0454 |
| (0.031, 0.031, 0) | 1.8199 | 1.9280 | 2.0976 | 4.3305 | 5.6821 |
| (0.438, 0, 0.5) | 0.9879 | 2.0132 | 2.3076 | 5.3273 | 5.3806 |
| (0.375, −0.062, −0.417) | 0.9892 | 1.8830 | 2.3052 | 5.3041 | 5.3521 |
| (0.031, 0.031, −0.042) | 1.8278 | 1.9624 | 2.0647 | 4.3354 | 5.6717 |
| (0, 0.062, 0) | 1.8162 | 1.8631 | 2.1301 | 4.3357 | 5.7083 |
| (0, 0.031, −0.042) | 1.8342 | 1.9702 | 2.0539 | 4.3363 | 5.6830 |
| (0.438, 0, −0.417) | 0.9889 | 2.0172 | 2.3032 | 5.2541 | 5.3792 |
| (0.031, 0, −0.042) | 1.8293 | 1.9847 | 2.0554 | 4.3373 | 5.6612 |
| (0.031, −0.062, 0) | 1.8161 | 1.8655 | 2.1191 | 4.3373 | 5.7006 |
| (0.062, 0, 0) | 1.7861 | 1.9862 | 2.0582 | 4.3379 | 5.6614 |
| (0.5, 0, 0.417) | 0.9844 | 2.0394 | 2.3012 | 5.2519 | 5.4072 |
| (0.062, −0.031, 0) | 1.7890 | 1.9590 | 2.0684 | 4.3390 | 5.6657 |
| (0, 0, 0.042) | 1.8341 | 1.9754 | 2.0624 | 4.3395 | 5.6742 |
| (0, 0.062, −0.042) | 1.8281 | 1.8883 | 2.0966 | 4.3400 | 5.7079 |
| (0.438, −0.062, 0.5) | 0.9811 | 1.9525 | 2.2998 | 5.3139 | 5.4044 |
| (0.438, 0, 0) | 0.8803 | 2.0170 | 2.2997 | 4.9033 | 5.1510 |
| (0.031, 0.062, −0.042) | 1.8201 | 1.8796 | 2.1090 | 4.3403 | 5.6980 |
| (0.312, −0.062, −0.417) | 1.0844 | 1.8384 | 2.2993 | 5.3186 | 5.3494 |
| (0.375, −0.062, 0.5) | 0.9854 | 1.9199 | 2.2986 | 5.3156 | 5.4307 |
| (0.031, 0.062, 0) | 1.8040 | 1.8505 | 2.1422 | 4.3421 | 5.7075 |
| (0.062, 0.031, −0.042) | 1.7974 | 1.9545 | 2.0781 | 4.3425 | 5.6540 |
| (0.062, 0, −0.042) | 1.8000 | 1.9930 | 2.0524 | 4.3433 | 5.6424 |
| (0.062, 0.031, 0) | 1.7829 | 1.9184 | 2.1111 | 4.3438 | 5.6723 |
| (0.438, 0, 0.083) | 0.8789 | 2.0233 | 2.2960 | 5.0211 | 5.1045 |
| (0.375, 0.062, 0) | 0.8835 | 1.9031 | 2.2957 | 4.8081 | 5.2742 |
| (0.031, −0.031, 0.042) | 1.8166 | 1.9773 | 2.0464 | 4.3452 | 5.6866 |
| (0.031, −0.031, −0.042) | 1.8282 | 1.9145 | 2.1087 | 4.3462 | 5.6668 |
| (0.5, 0, 0.083) | 0.8820 | 2.0444 | 2.2931 | 4.9712 | 5.1301 |
| (0.062, −0.062, 0) | 1.7904 | 1.8713 | 2.1092 | 4.3469 | 5.6851 |
| (0.438, −0.062, −0.417) | 0.9789 | 1.9328 | 2.2928 | 5.2922 | 5.3702 |
| (0.438, 0.062, 0) | 0.8679 | 1.9430 | 2.2927 | 4.9288 | 5.1532 |
| (0.031, −0.062, 0.042) | 1.8156 | 1.8947 | 2.0858 | 4.3477 | 5.7093 |
| (0, 0.031, 0.042) | 1.8303 | 1.9045 | 2.1183 | 4.3495 | 5.6815 |
| (0.031, 0, 0.042) | 1.8147 | 1.9656 | 2.0723 | 4.3495 | 5.6795 |
| (0.375, 0.062, 0.083) | 0.8706 | 1.8895 | 2.2900 | 4.9509 | 5.2452 |
| (0.312, 0.062, 0.083) | 0.9173 | 1.8366 | 2.2895 | 4.8410 | 5.3765 |
| (0, 0.094, −0.042) | 1.7612 | 1.8480 | 2.1288 | 4.3505 | 5.7486 |
| (0.062, −0.031, −0.042) | 1.8020 | 1.9260 | 2.1006 | 4.3509 | 5.6461 |
| (0.031, 0.094, −0.042) | 1.7519 | 1.8392 | 2.1416 | 4.3520 | 5.7394 |
| (0.312, −0.062, −0.333) | 1.1140 | 1.8309 | 2.2874 | 5.1143 | 5.3647 |
| (0, 0.094, 0) | 1.7255 | 1.8457 | 2.1608 | 4.3528 | 5.7483 |
| (0.031, −0.094, 0) | 1.7374 | 1.8378 | 2.1492 | 4.3532 | 5.7383 |
| (0.375, 0, −0.417) | 0.9981 | 1.9891 | 2.2863 | 5.2634 | 5.3569 |
| (0.062, 0.062, 0) | 1.7756 | 1.8319 | 2.1555 | 4.3565 | 5.6980 |
| (0.031, −0.094, 0.042) | 1.7710 | 1.8342 | 2.1170 | 4.3569 | 5.7476 |
| (0.094, 0, −0.042) | 1.7468 | 1.9992 | 2.0557 | 4.3570 | 5.6193 |
| (0.094, 0.031, −0.042) | 1.7435 | 1.9482 | 2.0940 | 4.3574 | 5.6314 |
| (0.094, −0.031, 0) | 1.7308 | 1.9717 | 2.0638 | 4.3576 | 5.6463 |
| (0.094, 0, 0) | 1.7263 | 1.9810 | 2.0722 | 4.3577 | 5.6437 |
| (0.25, −0.062, −0.333) | 1.3452 | 1.7803 | 2.2820 | 5.1111 | 5.3698 |
| (0.188, −0.125, −0.333) | 1.5337 | 1.5875 | 2.2808 | 5.1804 | 5.4590 |
| (0.312, 0.062, 0) | 0.9790 | 1.8662 | 2.2805 | 4.6901 | 5.3889 |
| (0.25, −0.062, −0.417) | 1.3083 | 1.8042 | 2.2804 | 5.3347 | 5.3671 |
| (0.5, 0.062, 0.5) | 0.9812 | 1.9817 | 2.2797 | 5.3261 | 5.3804 |
| (0.312, −0.062, 0.5) | 1.0421 | 1.8897 | 2.2796 | 5.3357 | 5.4552 |
| (0.375, 0, 0.083) | 0.8866 | 1.9955 | 2.2796 | 4.9122 | 5.2326 |
| (0.375, −0.062, −0.333) | 0.9881 | 1.8929 | 2.2795 | 5.1257 | 5.3747 |
| (0.25, −0.125, −0.333) | 1.3686 | 1.5716 | 2.2791 | 5.1708 | 5.4102 |
| (0.438, 0.062, −0.083) | 0.8796 | 1.9860 | 2.2791 | 4.8596 | 5.2206 |
| (0.25, −0.125, −0.417) | 1.3278 | 1.6122 | 2.2788 | 5.3704 | 5.4125 |
| (0.438, 0, 0.417) | 0.9810 | 2.0523 | 2.2785 | 5.2612 | 5.4363 |
| (0.062, −0.094, 0) | 1.7499 | 1.8079 | 2.1381 | 4.3615 | 5.7193 |
| (0.375, 0, 0.5) | 0.9919 | 2.0035 | 2.2781 | 5.3240 | 5.4059 |
| (0.031, −0.062, −0.042) | 1.8003 | 1.8501 | 2.1517 | 4.3619 | 5.6882 |
| (0.062, −0.031, 0.042) | 1.7747 | 1.9831 | 2.0436 | 4.3620 | 5.6814 |
| (0.312, −0.125, −0.417) | 1.1045 | 1.6548 | 2.2770 | 5.3502 | 5.3806 |
| (0.062, −0.062, 0.042) | 1.7779 | 1.9042 | 2.0764 | 4.3633 | 5.7014 |
| (0.094, −0.031, −0.042) | 1.7508 | 1.9408 | 2.0941 | 4.3635 | 5.6213 |
| (0.094, −0.062, 0) | 1.7362 | 1.8849 | 2.1008 | 4.3642 | 5.6628 |
| (0.25, 0.062, 0.083) | 1.1115 | 1.7939 | 2.2757 | 4.7317 | 5.5014 |
| (0.062, −0.062, −0.042) | 1.7967 | 1.8413 | 2.1424 | 4.3654 | 5.6651 |
| (0.125, −0.125, −0.333) | 1.5158 | 1.7557 | 2.2737 | 5.2001 | 5.5398 |
| (0, 0.062, 0.042) | 1.7906 | 1.8504 | 2.1618 | 4.3664 | 5.7049 |
| (0.438, −0.062, 0.417) | 0.9766 | 2.0113 | 2.2733 | 5.2427 | 5.4460 |
| (0.062, 0, 0.042) | 1.7713 | 1.9567 | 2.0847 | 4.3674 | 5.6763 |
| (0.438, 0.062, 0.083) | 0.8704 | 1.9465 | 2.2720 | 5.0513 | 5.1185 |
| (0.25, 0.125, 0.083) | 1.1279 | 1.5812 | 2.2719 | 4.7949 | 5.5478 |
| (0.188, 0.125, 0.083) | 1.3726 | 1.5432 | 2.2705 | 4.6948 | 5.6614 |
| (0.375, 0, 0) | 0.9000 | 2.0062 | 2.2696 | 4.7804 | 5.2664 |
| (0.438, 0, −0.083) | 0.8937 | 2.0554 | 2.2692 | 4.8478 | 5.2239 |
| (0.188, −0.062, −0.333) | 1.5724 | 1.7451 | 2.2690 | 5.1175 | 5.3995 |
| (0.062, −0.094, 0.042) | 1.7704 | 1.8097 | 2.1061 | 4.3712 | 5.7361 |
| (0.5, 0.062, −0.083) | 0.8734 | 2.0070 | 2.2687 | 4.9836 | 5.1194 |
| (0.375, 0.062, −0.083) | 0.9127 | 1.9592 | 2.2685 | 4.7411 | 5.3129 |
| (0.5, 0.062, 0) | 0.8712 | 1.9793 | 2.2685 | 5.0157 | 5.0617 |
| (0.125, 0.125, 0.167) | 1.4995 | 1.5648 | 2.2670 | 4.8446 | 5.7392 |
| (0.312, 0.062, 0.167) | 0.9014 | 1.8552 | 2.2665 | 5.0476 | 5.3629 |
| (0.438, 0, −0.333) | 0.9775 | 2.0625 | 2.2661 | 5.1048 | 5.3896 |
| (0.312, 0.125, 0) | 0.9879 | 1.6660 | 2.2659 | 4.7392 | 5.4277 |
| (0.188, −0.125, −0.25) | 1.5294 | 1.6012 | 2.2658 | 4.9226 | 5.4745 |
| (0.5, 0.062, −0.417) | 0.9806 | 2.0260 | 2.2652 | 5.2274 | 5.4205 |
| (0.062, 0.062, −0.083) | 1.8066 | 1.9033 | 2.0894 | 4.3755 | 5.6599 |
| (0.25, 0.125, 0) | 1.2052 | 1.6227 | 2.2637 | 4.6299 | 5.5425 |
| (0, 0.125, 0) | 1.6053 | 1.8448 | 2.1785 | 4.3764 | 5.8032 |
| (0.312, −0.125, −0.333) | 1.1392 | 1.6292 | 2.2634 | 5.1702 | 5.3897 |
| (0.094, −0.062, −0.042) | 1.7547 | 1.8497 | 2.1340 | 4.3766 | 5.6375 |
| (0.094, −0.094, 0) | 1.7378 | 1.7827 | 2.1277 | 4.3775 | 5.6930 |
| (0, 0.125, 0.167) | 1.4819 | 1.8393 | 2.2618 | 4.7148 | 5.7652 |
| (0.375, 0, −0.333) | 0.9939 | 2.0186 | 2.2617 | 5.0806 | 5.3721 |
| (0, 0.062, −0.083) | 1.8314 | 1.9181 | 2.0639 | 4.3790 | 5.7036 |
| (0.375, −0.062, 0.417) | 0.9758 | 1.9894 | 2.2608 | 5.2755 | 5.4657 |
| (0.125, 0.125, 0.083) | 1.5225 | 1.5948 | 2.2605 | 4.6069 | 5.7432 |
| (0.312, −0.125, 0.5) | 1.0558 | 1.7215 | 2.2601 | 5.3516 | 5.4770 |
| (0.5, 0.062, 0.417) | 0.9743 | 1.9803 | 2.2598 | 5.2867 | 5.3977 |
| (0.312, 0.125, 0.083) | 0.9203 | 1.6386 | 2.2594 | 4.9005 | 5.4166 |
| (0.438, 0, 0.167) | 0.8967 | 2.0722 | 2.2589 | 5.0904 | 5.1776 |
| (0.062, −0.125, 0) | 1.6330 | 1.8079 | 2.1540 | 4.3826 | 5.7671 |
| (0.062, 0, −0.083) | 1.8121 | 1.9678 | 2.0766 | 4.3832 | 5.6205 |
| (0.375, −0.125, −0.417) | 0.9760 | 1.7141 | 2.2563 | 5.3417 | 5.3640 |
| (0.312, 0, −0.417) | 1.0833 | 1.9607 | 2.2561 | 5.2768 | 5.3460 |
| (0.375, 0, 0.167) | 0.8946 | 2.0297 | 2.2558 | 5.0922 | 5.2170 |
| (0.125, 0, 0) | 1.6453 | 1.9773 | 2.0893 | 4.3848 | 5.6196 |
| (0.188, 0.062, 0.083) | 1.3605 | 1.7651 | 2.2544 | 4.6291 | 5.6098 |
| (0.438, −0.062, −0.333) | 0.9692 | 1.9598 | 2.2538 | 5.1453 | 5.3923 |
| (0.25, 0.062, 0) | 1.1921 | 1.8377 | 2.2530 | 4.5801 | 5.4937 |
| (0.5, 0, 0.333) | 0.9692 | 2.0978 | 2.2528 | 5.1390 | 5.4056 |
| (0.375, 0.062, 0.167) | 0.8845 | 1.9237 | 2.2526 | 5.1321 | 5.2364 |
| (0.375, −0.125, 0.5) | 0.9710 | 1.7697 | 2.2523 | 5.3184 | 5.4559 |
| (0.125, −0.062, 0) | 1.6592 | 1.9029 | 2.0940 | 4.3889 | 5.6348 |
| (0.25, −0.125, −0.25) | 1.3831 | 1.5837 | 2.2506 | 4.9335 | 5.4296 |
| (0.25, 0.125, 0.167) | 1.0841 | 1.5900 | 2.2505 | 5.0197 | 5.5357 |
| (0.25, −0.125, 0.5) | 1.2656 | 1.6859 | 2.2496 | 5.4107 | 5.4927 |
| (0.375, 0.125, 0) | 0.8673 | 1.7247 | 2.2492 | 4.8554 | 5.3043 |
| (0.312, 0, 0.083) | 0.9293 | 1.9662 | 2.2492 | 4.7984 | 5.3609 |
| (0.188, 0.125, 0) | 1.4389 | 1.5968 | 2.2488 | 4.5333 | 5.6436 |
| (0, 0, 0.083) | 1.8322 | 1.9451 | 2.0902 | 4.3913 | 5.6684 |
| (0, 0.125, −0.083) | 1.6776 | 1.8455 | 2.1187 | 4.3932 | 5.8020 |
| (0.312, −0.062, −0.25) | 1.1227 | 1.8703 | 2.2465 | 4.8997 | 5.3795 |
| (0.062, 0.125, 0.083) | 1.5199 | 1.7586 | 2.2462 | 4.5377 | 5.7902 |
| (0.062, 0.125, −0.083) | 1.6634 | 1.8166 | 2.1449 | 4.3943 | 5.7554 |
| (0, 0.125, 0.333) | 1.5280 | 1.8506 | 2.2440 | 5.2692 | 5.7177 |
| (0.5, 0, 0.167) | 0.9058 | 2.1046 | 2.2440 | 4.9760 | 5.2458 |
| (0.312, 0, −0.333) | 1.1083 | 1.9729 | 2.2440 | 5.0649 | 5.3587 |
| (0.125, −0.125, −0.167) | 1.5281 | 1.7557 | 2.2422 | 4.6728 | 5.5881 |
| (0.312, 0.125, −0.083) | 1.0608 | 1.7327 | 2.2416 | 4.6625 | 5.4331 |
| (0.312, 0.062, −0.083) | 1.0454 | 1.9321 | 2.2410 | 4.6318 | 5.3955 |
| (0.438, 0.062, 0.5) | 0.9835 | 2.0029 | 2.2397 | 5.3425 | 5.3678 |
| (0.312, 0, 0.167) | 0.9097 | 1.9841 | 2.2390 | 4.9997 | 5.3456 |
| (0.062, 0.125, 0) | 1.5889 | 1.7876 | 2.2026 | 4.4014 | 5.7844 |
| (0.375, 0, 0.417) | 0.9803 | 2.0560 | 2.2383 | 5.2857 | 5.4611 |
| (0.375, 0.125, −0.083) | 0.9073 | 1.7821 | 2.2383 | 4.7731 | 5.3388 |
| (0.438, −0.062, 0.083) | 0.8785 | 2.0179 | 2.2377 | 5.0055 | 5.1155 |
| (0.125, 0.062, −0.083) | 1.6904 | 1.8934 | 2.1225 | 4.4027 | 5.6008 |
| (0.438, 0.062, −0.417) | 0.9861 | 2.0305 | 2.2368 | 5.2247 | 5.3947 |
| (0.312, 0, 0.5) | 1.0441 | 1.9917 | 2.2358 | 5.3347 | 5.4318 |
| (0.5, 0.062, −0.167) | 0.8949 | 2.0705 | 2.2348 | 4.9754 | 5.2321 |
| (0.125, 0, −0.083) | 1.6955 | 1.9971 | 2.0721 | 4.4058 | 5.5628 |
| (0.438, 0.062, −0.167) | 0.9083 | 2.0582 | 2.2339 | 4.8661 | 5.2965 |
| (0.5, 0.062, 0.083) | 0.8810 | 1.9993 | 2.2338 | 4.9792 | 5.1594 |
| (0.125, 0.062, 0) | 1.6392 | 1.8167 | 2.1858 | 4.4073 | 5.6545 |
| (0.312, −0.062, 0.417) | 0.9992 | 1.9656 | 2.2317 | 5.3284 | 5.4753 |
| (0.125, 0.062, 0.083) | 1.5869 | 1.7520 | 2.2308 | 4.5404 | 5.6870 |
| (0.188, −0.188, −0.25) | 1.2656 | 1.6286 | 2.2308 | 5.0005 | 5.5418 |
| (0, 0.125, 0.083) | 1.5317 | 1.8415 | 2.2303 | 4.4931 | 5.7892 |

BoltzTraP2 returned 2.3182 eV for the valence band's top and 4.3218 eV for the conduction band's bottom. Their difference is a gap of 2.004 eV, against 1.977 eV in the run that relaxed the cell, which had rVV10 and other settings, and no spin–orbit coupling. A semilocal gap is too narrow, and a hybrid functional widens it by mixing in exact exchange. In separate runs in our DFT code, the dielectric-dependent hybrid of r²SCAN made this state's gap 1.989 eV wider than r²SCAN did, so for transport the two sides were moved that much further apart. That matters only for carriers that heat excites across it, and leaves the masses as they are.

A series can swing between its points, so 40 further k-points beside the edges were calculated and kept out of the fit:

| k | V1 calculated | V1 fitted | C1 calculated | C1 fitted |
| --- | --- | --- | --- | --- |
| (−0.009, −0.005, 0.005) | 2.0471 | 2.0465 | 4.3222 | 4.3222 |
| (−0.007, 0.014, −0.026) | 2.0439 | 2.0472 | 4.3285 | 4.3285 |
| (0.024, −0.035, −0.016) | 2.0974 | 2.0985 | 4.3313 | 4.3313 |
| (0.044, 0.028, −0.068) | 2.0469 | 2.0582 | 4.3573 | 4.3573 |
| (−0.009, 0.12, 0.005) | 2.1763 | 2.1764 | 4.3739 | 4.3739 |
| (−0.007, 0.139, −0.026) | 2.1619 | 2.1623 | 4.3775 | 4.3774 |
| (0.024, 0.09, −0.016) | 2.1547 | 2.1541 | 4.3486 | 4.3486 |
| (0.044, 0.153, −0.068) | 2.1571 | 2.1578 | 4.3990 | 4.3989 |
| (0.116, −0.005, 0.005) | 2.0778 | 2.0800 | 4.3784 | 4.3784 |
| (0.119, 0.014, −0.026) | 2.0918 | 2.0881 | 4.3721 | 4.3721 |
| (0.149, −0.035, −0.016) | 2.0761 | 2.0835 | 4.4027 | 4.4027 |
| (0.169, 0.028, −0.068) | 2.1156 | 2.1081 | 4.4270 | 4.4271 |
| (0.116, 0.12, 0.005) | 2.2246 | 2.2246 | 4.4464 | 4.4464 |
| (0.119, 0.139, −0.026) | 2.2121 | 2.2120 | 4.4378 | 4.4378 |
| (0.149, 0.09, −0.016) | 2.2118 | 2.2125 | 4.4371 | 4.4371 |
| (0.169, 0.153, −0.068) | 2.2070 | 2.2062 | 4.4838 | 4.4837 |
| (0.116, −0.13, 0.005) | 2.1305 | 2.1307 | 4.4157 | 4.4157 |
| (0.119, −0.111, −0.026) | 2.1479 | 2.1481 | 4.4119 | 4.4119 |
| (0.149, −0.16, −0.016) | 2.1277 | 2.1272 | 4.4714 | 4.4713 |
| (0.169, −0.097, −0.068) | 2.1586 | 2.1622 | 4.4718 | 4.4719 |
| (0.116, −0.13, −0.329) | 2.2725 | 2.2729 | 5.1945 | 5.1946 |
| (0.119, −0.111, −0.359) | 2.2668 | 2.2691 | 5.2678 | 5.2688 |
| (0.149, −0.16, −0.35) | 2.2639 | 2.2644 | 5.2730 | 5.2737 |
| (0.169, −0.097, −0.401) | 2.2669 | 2.2696 | 5.3494 | 5.3451 |
| (0.241, −0.13, −0.329) | 2.2767 | 2.2768 | 5.1633 | 5.1625 |
| (0.244, −0.111, −0.359) | 2.2875 | 2.2877 | 5.2304 | 5.2364 |
| (0.274, −0.16, −0.35) | 2.2498 | 2.2500 | 5.2430 | 5.2449 |
| (0.294, −0.097, −0.401) | 2.2942 | 2.2942 | 5.3127 | 5.3201 |
| (0.366, −0.005, −0.495) | 2.2790 | 2.2791 | 5.3253 | 5.3243 |
| (0.369, 0.014, 0.474) | 2.2493 | 2.2491 | 5.3177 | 5.3209 |
| (0.399, −0.035, 0.484) | 2.3017 | 2.3024 | 5.3070 | 5.3085 |
| (0.419, 0.028, 0.432) | 2.2507 | 2.2501 | 5.2897 | 5.2915 |
| (0.491, −0.005, 0.005) | 2.3098 | 2.3097 | 5.0068 | 5.0090 |
| (0.494, 0.014, −0.026) | 2.3082 | 2.3077 | 4.9911 | 4.9991 |
| (−0.476, −0.035, −0.016) | 2.3013 | 2.3009 | 5.0053 | 5.0040 |
| (−0.456, 0.028, −0.068) | 2.2883 | 2.2875 | 5.0190 | 5.0083 |
| (0.491, −0.005, −0.495) | 2.3182 | 2.3182 | 5.3337 | 5.3330 |
| (0.494, 0.014, 0.474) | 2.3132 | 2.3130 | 5.3224 | 5.3255 |
| (−0.476, −0.035, 0.484) | 2.2983 | 2.2981 | 5.3227 | 5.3258 |
| (−0.456, 0.028, 0.432) | 2.3097 | 2.3092 | 5.2911 | 5.2892 |

Over all the bands, weighted by how near each level is to its edge, the root mean square miss is 1.3 meV. The series doesn't overshoot the calculated edges.

### Valleys and band edges

A valley is a minimum of a band's distance from the gap. Minima with a barrier of under 15 meV between them count as one valley, which is placed at a point of symmetry if it holds one, and its depth is that of its lowest point. These lie within 0.3 eV of their edge. Copies are those that symmetry makes, less any that are joined in that way, and more copies or bands hold more carriers at the same energy.

| Carriers | k | Depth (eV) | Copies | Bands |
| --- | --- | --- | --- | --- |
| holes | (0.5, 0, 0.5) | 0.000 | 1 | 1 |
| holes | (0.5, 0, 0) | 0.008 | 1 | 1 |
| holes | (0.5, 0.014, −0.25) | 0.145 | 2 | 1 |
| electrons | (0, 0, 0) | 0.000 | 1 | 1 |

The highest valence band is 1.27 eV wide among the calculated points, and the lowest conduction band 1.18 eV.

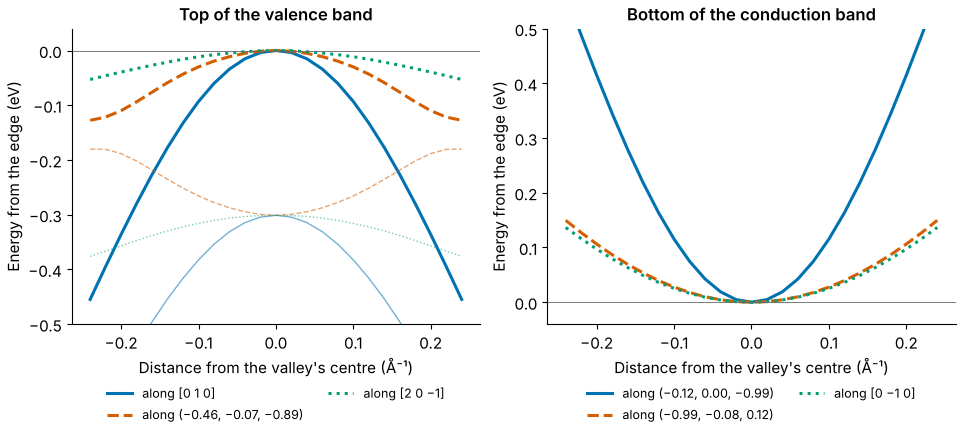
The interpolated bands of LiAgH2O2 (S10) near each edge, in r²SCAN with spin–orbit coupling, along the three principal axes of that side's conductivity. Thick lines are the band at the edge, and thin ones any of the next three that come into view. The two panels have their own scales.

The band at the holes' edge, in eV from that edge, through k = (0.5, 0, 0.5):

| Distance (Å⁻¹) | Along [0 1 0] | Along (−0.46, −0.07, −0.89) | Along [2 0 −1] |
| --- | --- | --- | --- |
| −0.24 | −0.4549 | −0.1276 | −0.0529 |
| −0.22 | −0.3947 | −0.1216 | −0.0460 |
| −0.20 | −0.3361 | −0.1099 | −0.0394 |
| −0.18 | −0.2798 | −0.0938 | −0.0330 |
| −0.16 | −0.2266 | −0.0761 | −0.0269 |
| −0.14 | −0.1772 | −0.0587 | −0.0212 |
| −0.12 | −0.1325 | −0.0431 | −0.0159 |
| −0.10 | −0.0932 | −0.0299 | −0.0114 |
| −0.08 | −0.0601 | −0.0194 | −0.0076 |
| −0.06 | −0.0339 | −0.0112 | −0.0046 |
| −0.04 | −0.0151 | −0.0051 | −0.0022 |
| −0.02 | −0.0037 | −0.0012 | −0.0005 |
| 0.00 | 0.0001 | 0.0001 | 0.0001 |
| 0.02 | −0.0037 | −0.0012 | −0.0005 |
| 0.04 | −0.0151 | −0.0051 | −0.0022 |
| 0.06 | −0.0339 | −0.0112 | −0.0046 |
| 0.08 | −0.0601 | −0.0194 | −0.0076 |
| 0.10 | −0.0932 | −0.0299 | −0.0114 |
| 0.12 | −0.1325 | −0.0431 | −0.0159 |
| 0.14 | −0.1772 | −0.0587 | −0.0212 |
| 0.16 | −0.2266 | −0.0761 | −0.0269 |
| 0.18 | −0.2798 | −0.0938 | −0.0330 |
| 0.20 | −0.3361 | −0.1099 | −0.0394 |
| 0.22 | −0.3947 | −0.1216 | −0.0460 |
| 0.24 | −0.4549 | −0.1276 | −0.0529 |

Its rise is its mean move away from the gap at ±0.04 Å⁻¹, and a parabola has m/mₑ = 3.81 eV Å² × k² over that rise. These masses are the fitted series' at this one point, and the next section's average over all the warm carriers.

| Along | Rise (meV) | Mass (mₑ) |
| --- | --- | --- |
| [0 1 0] | 15.20 | 0.40 |
| (−0.46, −0.07, −0.89) | 5.20 | 1.2 |
| [2 0 −1] | 2.30 | 2.7 |

The band at the electrons' edge, in eV from that edge, through k = (0, 0, 0):

| Distance (Å⁻¹) | Along (−0.12, 0.00, −0.99) | Along (−0.99, −0.08, 0.12) | Along [0 −1 0] |
| --- | --- | --- | --- |
| −0.24 | 0.5639 | 0.1496 | 0.1366 |
| −0.22 | 0.4882 | 0.1272 | 0.1162 |
| −0.20 | 0.4149 | 0.1063 | 0.0971 |
| −0.18 | 0.3449 | 0.0869 | 0.0795 |
| −0.16 | 0.2791 | 0.0693 | 0.0634 |
| −0.14 | 0.2183 | 0.0535 | 0.0489 |
| −0.12 | 0.1634 | 0.0395 | 0.0362 |
| −0.10 | 0.1153 | 0.0276 | 0.0253 |
| −0.08 | 0.0748 | 0.0178 | 0.0163 |
| −0.06 | 0.0425 | 0.0100 | 0.0092 |
| −0.04 | 0.0191 | 0.0044 | 0.0041 |
| −0.02 | 0.0048 | 0.0011 | 0.0010 |
| 0.00 | 0.0000 | 0.0000 | 0.0000 |
| 0.02 | 0.0048 | 0.0011 | 0.0010 |
| 0.04 | 0.0191 | 0.0044 | 0.0041 |
| 0.06 | 0.0425 | 0.0100 | 0.0092 |
| 0.08 | 0.0748 | 0.0178 | 0.0163 |
| 0.10 | 0.1153 | 0.0276 | 0.0253 |
| 0.12 | 0.1634 | 0.0395 | 0.0362 |
| 0.14 | 0.2183 | 0.0535 | 0.0489 |
| 0.16 | 0.2791 | 0.0693 | 0.0634 |
| 0.18 | 0.3449 | 0.0869 | 0.0795 |
| 0.20 | 0.4149 | 0.1063 | 0.0971 |
| 0.22 | 0.4882 | 0.1272 | 0.1162 |
| 0.24 | 0.5639 | 0.1496 | 0.1366 |

Its rises and masses are found in the same way.

| Along | Rise (meV) | Mass (mₑ) |
| --- | --- | --- |
| (−0.12, 0.00, −0.99) | 19.10 | 0.32 |
| (−0.99, −0.08, 0.12) | 4.40 | 1.4 |
| [0 −1 0] | 4.10 | 1.5 |

### Effective masses

The mass that counts for conduction averages over every valley and band that the carriers occupy. With one time τ between collisions, σ = ne²τ/m, so the calculated σ/τ and n give the tensor 1/m without any knowledge of τ.

For holes at 300 K, BoltzTraP2 returned these densities and conductivities, with σ/τ in 10¹⁶ S/(m s):

| Fermi level into the band (eV) | Holes per cm³ | xx | xy | xz | yy | yz | zz |
| --- | --- | --- | --- | --- | --- | --- | --- |
| −0.240 | 1.27×10¹⁶ | 0.0116 | −0.0042 | 0.0082 | 0.0676 | −0.0009 | 0.0227 |
| −0.220 | 2.75×10¹⁶ | 0.0252 | −0.0092 | 0.0179 | 0.1467 | −0.0020 | 0.0493 |
| −0.200 | 5.96×10¹⁶ | 0.0546 | −0.0199 | 0.0388 | 0.3182 | −0.0044 | 0.1070 |
| −0.180 | 1.29×10¹⁷ | 0.1183 | −0.0431 | 0.0841 | 0.6898 | −0.0095 | 0.2318 |
| −0.160 | 2.80×10¹⁷ | 0.2564 | −0.0934 | 0.1822 | 1.4949 | −0.0206 | 0.5024 |
| −0.140 | 6.07×10¹⁷ | 0.5554 | −0.2021 | 0.3946 | 3.2383 | −0.0447 | 1.0884 |
| −0.120 | 1.31×10¹⁸ | 1.2020 | −0.4368 | 0.8542 | 7.0091 | −0.0966 | 2.3558 |
| −0.100 | 2.84×10¹⁸ | 2.5962 | −0.9409 | 1.8460 | 15.1449 | −0.2081 | 5.0906 |
| −0.080 | 6.11×10¹⁸ | 5.5853 | −2.0126 | 3.9760 | 32.6040 | −0.4451 | 10.9614 |
| −0.060 | 1.31×10¹⁹ | 11.9144 | −4.2418 | 8.5022 | 69.6531 | −0.9384 | 23.4273 |
| −0.040 | 2.76×10¹⁹ | 24.9858 | −8.6816 | 17.9187 | 146.5130 | −1.9226 | 49.3216 |
| −0.020 | 5.67×10¹⁹ | 50.7470 | −16.8363 | 36.7370 | 299.3050 | −3.7388 | 100.9230 |

Between those rows, the 1.0×10¹⁷ holes per cm³ of a net doping of 10¹⁷ have this σ/τ, in the same unit:

```
    0.0916    -0.0334     0.0651
   -0.0334     0.5339    -0.0074
    0.0651    -0.0074     0.1794
```

Dividing by ne²/mₑ = 0.2818, also in that unit, gives 1/m in 1/mₑ:

```
    0.325    -0.118     0.231
   -0.118     1.895    -0.026
    0.231    -0.026     0.637
```

Its principal masses are 0.52 along [0 1 0], 1.3 along (0.46, 0.07, 0.89) and 5.1 along [2 0 −1]. The conductivity mass of grains side by side is their harmonic mean, 1.05 mₑ. The Fermi level lies 0.187 eV from the edge, inside the gap, where one parabolic band of free electrons would hold 1.84×10¹⁶ per cm³. The density-of-states mass is therefore (1.00×10¹⁷/1.84×10¹⁶)^(2/3) = 3.09 mₑ.

With four different tenths of the k-points left out of the fit, though never the two at the edges, the conductivity mass is 1.045, 1.050, 1.052 and 1.047. Its largest change, 0.0057 mₑ, is taken as the error from the sampling.

For electrons at 300 K, BoltzTraP2 returned these densities and conductivities, with σ/τ in 10¹⁶ S/(m s):

| Fermi level into the band (eV) | Electrons per cm³ | xx | xy | xz | yy | yz | zz |
| --- | --- | --- | --- | --- | --- | --- | --- |
| −0.190 | 1.34×10¹⁶ | 0.0276 | 0.0002 | 0.0104 | 0.0241 | −0.0002 | 0.1130 |
| −0.170 | 2.91×10¹⁶ | 0.0598 | 0.0003 | 0.0226 | 0.0522 | −0.0005 | 0.2449 |
| −0.150 | 6.31×10¹⁶ | 0.1295 | 0.0008 | 0.0490 | 0.1130 | −0.0011 | 0.5307 |
| −0.130 | 1.37×10¹⁷ | 0.2804 | 0.0016 | 0.1061 | 0.2446 | −0.0024 | 1.1489 |
| −0.110 | 2.95×10¹⁷ | 0.6061 | 0.0035 | 0.2294 | 0.5289 | −0.0052 | 2.4839 |
| −0.090 | 6.37×10¹⁷ | 1.3062 | 0.0076 | 0.4944 | 1.1397 | −0.0113 | 5.3532 |
| −0.070 | 1.36×10¹⁸ | 2.7965 | 0.0163 | 1.0585 | 2.4401 | −0.0242 | 11.4625 |
| −0.050 | 2.88×10¹⁸ | 5.9071 | 0.0344 | 2.2360 | 5.1543 | −0.0510 | 24.2190 |
| −0.030 | 5.94×10¹⁸ | 12.1582 | 0.0705 | 4.6029 | 10.6081 | −0.1047 | 49.8734 |
| −0.010 | 1.17×10¹⁹ | 23.9177 | 0.1370 | 9.0577 | 20.8665 | −0.2058 | 98.2049 |
| +0.010 | 2.17×10¹⁹ | 43.9885 | 0.2463 | 16.6686 | 38.3696 | −0.3792 | 180.8980 |
| +0.030 | 3.69×10¹⁹ | 74.4939 | 0.4024 | 28.2553 | 64.9561 | −0.6477 | 307.0440 |
| +0.050 | 5.81×10¹⁹ | 116.0160 | 0.5959 | 44.0607 | 101.1050 | −1.0270 | 479.5740 |
| +0.070 | 8.50×10¹⁹ | 167.8270 | 0.8057 | 63.8425 | 146.1370 | −1.5234 | 696.0930 |

Between those rows, the 1.0×10¹⁷ electrons per cm³ of a net doping of 10¹⁷ have this σ/τ, in the same unit:

```
    0.2052     0.0012     0.0777
    0.0012     0.1791    -0.0018
    0.0777    -0.0018     0.8410
```

Dividing by ne²/mₑ = 0.2818, also in that unit, gives 1/m in 1/mₑ:

```
    0.728     0.004     0.276
    0.004     0.635    -0.006
    0.276    -0.006     2.984
```

Its principal masses are 0.33 along (0.12, 0.00, 0.99), 1.4 along (0.99, 0.08, −0.12) and 1.6 along [0 1 0]. The conductivity mass of grains side by side is their harmonic mean, 0.690 mₑ. The Fermi level lies 0.138 eV from the edge, inside the gap, where one parabolic band of free electrons would hold 1.20×10¹⁷ per cm³. The density-of-states mass is therefore (1.00×10¹⁷/1.20×10¹⁷)^(2/3) = 0.886 mₑ.

With four different tenths of the k-points left out of the fit, though never the two at the edges, the conductivity mass is 0.6901, 0.6898, 0.6900 and 0.6899. Its largest change, 1.5×10⁻⁴ mₑ, is taken as the error from the sampling. BoltzTraP2's four fits and sums, for both carriers, took 64 s on 4 CPUs (Intel Xeon).

Hotter carriers reach further from the edge, where a band is no longer a parabola and other valleys begin:

| Carriers | T (K) | Lightest | Middle | Heaviest | Conductivity mass | Density-of-states mass |
| --- | --- | --- | --- | --- | --- | --- |
| holes | 300 | 0.525 | 1.33 | 5.07 | 1.05 | 3.09 |
| holes | 600 | 0.632 | 1.63 | 6.17 | 1.27 | 3.46 |
| holes | 900 | 0.736 | 2.03 | 6.23 | 1.49 | 3.55 |
| electrons | 300 | 0.331 | 1.44 | 1.57 | 0.690 | 0.886 |
| electrons | 600 | 0.347 | 1.53 | 1.68 | 0.726 | 0.911 |
| electrons | 900 | 0.365 | 1.63 | 1.81 | 0.769 | 0.940 |

### The undoped crystal

A band holds carriers as N = 2(m kT/2πħ²)^(3/2) levels at its edge would, with m the density-of-states mass above. Heat then excites nᵢ = √(N_c N_v) exp(−E_g/2kT) of each kind. The gap is 2.004 + 1.989 = 3.993 eV, with the correction from the dielectric-dependent hybrid of r²SCAN, and is kept at its value for atoms at rest. Hybrids differ in how much exact exchange they mix in, and so in the gap. In the calculation of this polymorph's optics, HSE06 widens it by 2.994 − 1.977 = 1.017 eV. That would multiply nᵢ at 300 K by exp((1.989 − 1.017) eV/2kT), which is about 1.5×10⁸, and shows how uncertain nᵢ is.

| T (K) | N_c (per cm³) | N_v (per cm³) | E_g/2kT | nᵢ (per cm³) | Fermi level above the valence top (eV) |
| --- | --- | --- | --- | --- | --- |
| 300 | 2.09×10¹⁹ | 1.37×10²⁰ | 77.22 | 1.55×10⁻¹⁴ | 2.021 |
| 600 | 6.17×10¹⁹ | 4.57×10²⁰ | 38.61 | 2860 | 2.048 |
| 900 | 1.19×10²⁰ | 8.71×10²⁰ | 25.74 | 2.13×10⁹ | 2.074 |

### The Hall effect

With one kind of carrier alone, a Hall measurement gives n/r in place of the carriers' density n. With one time between collisions, the factor r is 1 for a single parabolic band, and departs from it where bands are warped or where light and heavy carriers conduct together. The sums were taken on a mesh of 99×99×75. For each carrier, S is the sum of v²(−∂f/∂E) along an axis, in 1/mₑ, and A is that of the slopes times the band's curvature in the plane of two axes, in 1/mₑ². For a field along axis 3, r₃ = A₁₂/(S₁S₂), and likewise for the others. None is given where the carriers would have to move along an axis with a mass over 3, since they would hop. A time that changes with energy would raise r. The fit and these sums took 24 s on 16 CPUs (AMD EPYC).

For holes, axes 1, 2 and 3 lie along [0 1 0], (−0.46, −0.07, −0.89) and [2 0 −1].

| T (K) | Per cm³ | S₁ | S₂ | S₃ | A₂₃ | A₁₃ | A₁₂ | r₃ |
| --- | --- | --- | --- | --- | --- | --- | --- | --- |
| 300 | 10¹⁷ | 1.905 | 0.7542 | 0.1973 | 0.1534 | 0.1233 | 1.221 | 0.85 |
| 300 | 10¹⁹ | 1.901 | 0.7533 | 0.1964 | 0.1526 | 0.1216 | 1.217 | 0.85 |
| 300 | 10²⁰ | 1.865 | 0.7448 | 0.1887 | 0.1451 | 0.1078 | 1.183 | 0.85 |
| 600 | 10¹⁷ | 1.580 | 0.6152 | 0.1636 | 0.1038 | 0.05006 | 0.8590 | 0.88 |
| 600 | 10¹⁹ | 1.578 | 0.6143 | 0.1634 | 0.1035 | 0.04959 | 0.8567 | 0.88 |
| 600 | 10²⁰ | 1.560 | 0.6061 | 0.1615 | 0.1007 | 0.04547 | 0.8356 | 0.89 |
| 900 | 10¹⁷ | 1.356 | 0.4935 | 0.1642 | 0.07722 | 0.009264 | 0.6131 | 0.92 |
| 900 | 10¹⁹ | 1.355 | 0.4928 | 0.1642 | 0.07705 | 0.009011 | 0.6116 | 0.92 |
| 900 | 10²⁰ | 1.342 | 0.4863 | 0.1639 | 0.07552 | 0.006743 | 0.5979 | 0.92 |

For electrons, axes 1, 2 and 3 lie along (−0.12, 0.00, −0.99), (−0.99, −0.08, 0.12) and [0 −1 0].

| T (K) | Per cm³ | S₁ | S₂ | S₃ | A₂₃ | A₁₃ | A₁₂ | r₁ | r₂ | r₃ |
| --- | --- | --- | --- | --- | --- | --- | --- | --- | --- | --- |
| 300 | 10¹⁷ | 3.018 | 0.6954 | 0.6351 | 0.4423 | 1.918 | 2.101 | 1.00 | 1.00 | 1.00 |
| 300 | 10¹⁹ | 3.008 | 0.6921 | 0.6319 | 0.4379 | 1.902 | 2.084 | 1.00 | 1.00 | 1.00 |
| 300 | 10²⁰ | 2.924 | 0.6650 | 0.6057 | 0.4034 | 1.773 | 1.947 | 1.00 | 1.00 | 1.00 |
| 600 | 10¹⁷ | 2.884 | 0.6541 | 0.5948 | 0.3913 | 1.724 | 1.895 | 1.01 | 1.00 | 1.00 |
| 600 | 10¹⁹ | 2.877 | 0.6518 | 0.5926 | 0.3886 | 1.713 | 1.884 | 1.01 | 1.00 | 1.00 |
| 600 | 10²⁰ | 2.814 | 0.6327 | 0.5739 | 0.3654 | 1.623 | 1.789 | 1.01 | 1.01 | 1.01 |
| 900 | 10¹⁷ | 2.737 | 0.6132 | 0.5534 | 0.3444 | 1.535 | 1.698 | 1.01 | 1.01 | 1.01 |
| 900 | 10¹⁹ | 2.731 | 0.6115 | 0.5517 | 0.3424 | 1.527 | 1.690 | 1.02 | 1.01 | 1.01 |
| 900 | 10²⁰ | 2.678 | 0.5968 | 0.5369 | 0.3255 | 1.459 | 1.619 | 1.02 | 1.01 | 1.01 |

### Limits

A mass's error bar is its largest change when a tenth of the k-points is left out of the fit. That covers the sampling alone, and not the functional or the model. Along [2 0 −1] the holes' mass is over 3, so their motion that way would be by hopping, and band transport's values along it aren't to be believed. No Boltzmann mobility is given. It would need the static permittivity and the elastic constants of this cell from DFT. Whether the crystal can be doped is a question for its defects.

## Thermoelectric transport in LiAgH2O2 (S10)

The bands are VASP's, in r²SCAN, with a Hubbard U where the polymorph has one.

The values are those of state S10, which stands for the polymorph. The bands, and any rates of scattering, are those of the calculation of the carriers.

### From the bands alone

The Seebeck coefficient S is the mean entropy that a carrier takes with it, over its charge. It depends on how the time between collisions changes with energy, and not on its size, so with few carriers, all of one kind, the bands nearly settle it. Rigid bands are filled to each doping. Two simple models show how much it hangs on the scattering: one time for all carriers, and a rate in proportion to the density of states, as sound waves give. σ/τ is the conductivity for each second of that one time. A mean S is tr(σS)/tr σ, in which each direction counts by its conductivity, so off-diagonal terms can put it outside the three entries shown. The second model's rate can turn the sign of S, which is that model's doing and no prediction. Where heat excites about as many carriers as the doping gives, electrons and holes cancel in S, which then hangs on the gap and on the ratio of their times.

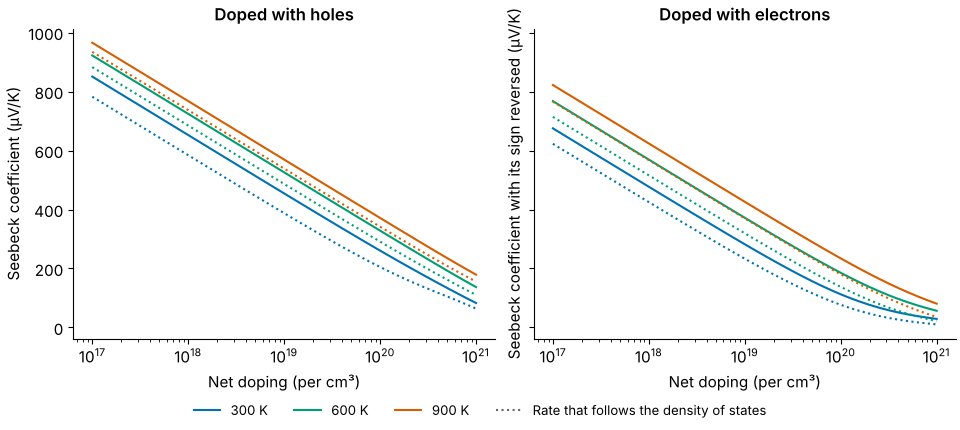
The Seebeck coefficient of LiAgH2O2 (S10) from its bands alone, for grains side by side. Solid lines give every carrier the same time between collisions, and dotted ones a rate of scattering in proportion to the density of states.

With holes, BoltzTraP2's sums give the following, with S in μV/K:

| T (K) | Net doping per cm³ | Fermi level into the band (eV) | S xx | S yy | S zz | Mean S | Mean S in the second model | σ/τ (S/(m s)) |
| --- | --- | --- | --- | --- | --- | --- | --- | --- |
| 300 | 10¹⁷ | −0.187 | +839 | +854 | +851 | +851 | +782 | 2.68×10¹⁵ |
| 300 | 3×10¹⁷ | −0.158 | +744 | +759 | +757 | +756 | +688 | 8.05×10¹⁵ |
| 300 | 10¹⁸ | −0.127 | +641 | +656 | +653 | +652 | +584 | 2.68×10¹⁶ |
| 300 | 3×10¹⁸ | −0.099 | +546 | +561 | +558 | +558 | +490 | 8.04×10¹⁶ |
| 300 | 10¹⁹ | −0.067 | +443 | +458 | +455 | +455 | +388 | 2.68×10¹⁷ |
| 300 | 3×10¹⁹ | −0.038 | +350 | +364 | +361 | +361 | +297 | 8.00×10¹⁷ |
| 300 | 10²⁰ | −0.003 | +251 | +263 | +260 | +261 | +205 | 2.63×10¹⁸ |
| 300 | 3×10²⁰ | +0.034 | +167 | +175 | +171 | +173 | +134 | 7.60×10¹⁸ |
| 300 | 10²¹ | +0.095 | +92 | +85 | +75 | +83 | +64 | 2.26×10¹⁹ |
| 600 | 10¹⁷ | −0.436 | +941 | +925 | +911 | +922 | +883 | 2.21×10¹⁵ |
| 600 | 3×10¹⁷ | −0.379 | +847 | +830 | +816 | +828 | +788 | 6.65×10¹⁵ |
| 600 | 10¹⁸ | −0.317 | +744 | +727 | +712 | +724 | +685 | 2.22×10¹⁶ |
| 600 | 3×10¹⁸ | −0.260 | +650 | +632 | +618 | +630 | +590 | 6.65×10¹⁶ |
| 600 | 10¹⁹ | −0.197 | +546 | +528 | +514 | +526 | +487 | 2.21×10¹⁷ |
| 600 | 3×10¹⁹ | −0.140 | +452 | +434 | +419 | +432 | +393 | 6.62×10¹⁷ |
| 600 | 10²⁰ | −0.075 | +351 | +331 | +316 | +328 | +291 | 2.19×10¹⁸ |
| 600 | 3×10²⁰ | −0.012 | +262 | +237 | +221 | +235 | +202 | 6.38×10¹⁸ |
| 600 | 10²¹ | +0.074 | +176 | +139 | +117 | +137 | +110 | 1.93×10¹⁹ |
| 900 | 10¹⁷ | −0.704 | +1017 | +967 | +940 | +965 | +935 | 1.89×10¹⁵ |
| 900 | 3×10¹⁷ | −0.618 | +924 | +873 | +845 | +871 | +840 | 5.67×10¹⁵ |
| 900 | 10¹⁸ | −0.525 | +821 | +769 | +741 | +768 | +737 | 1.89×10¹⁶ |
| 900 | 3×10¹⁸ | −0.440 | +727 | +674 | +647 | +673 | +642 | 5.67×10¹⁶ |
| 900 | 10¹⁹ | −0.346 | +623 | +571 | +543 | +569 | +539 | 1.89×10¹⁷ |
| 900 | 3×10¹⁹ | −0.260 | +529 | +476 | +448 | +475 | +444 | 5.66×10¹⁷ |
| 900 | 10²⁰ | −0.165 | +426 | +373 | +344 | +371 | +342 | 1.87×10¹⁸ |
| 900 | 3×10²⁰ | −0.074 | +336 | +279 | +249 | +278 | +250 | 5.50×10¹⁸ |
| 900 | 10²¹ | +0.039 | +244 | +180 | +144 | +179 | +156 | 1.70×10¹⁹ |

With four different tenths of the k-points left out of the fit, the mean S at 300 K and 10¹⁹ holes per cm³ is +454.5, +454.2, +454.9 and +454.1.

With electrons, BoltzTraP2's sums give the following, with S in μV/K:

| T (K) | Net doping per cm³ | Fermi level into the band (eV) | S xx | S yy | S zz | Mean S | Mean S in the second model | σ/τ (S/(m s)) |
| --- | --- | --- | --- | --- | --- | --- | --- | --- |
| 300 | 10¹⁷ | −0.138 | −674 | −674 | −676 | −675 | −623 | 4.08×10¹⁵ |
| 300 | 3×10¹⁷ | −0.110 | −580 | −579 | −581 | −581 | −528 | 1.23×10¹⁶ |
| 300 | 10¹⁸ | −0.078 | −476 | −476 | −478 | −477 | −425 | 4.08×10¹⁶ |
| 300 | 3×10¹⁸ | −0.049 | −382 | −382 | −384 | −383 | −332 | 1.22×10¹⁷ |
| 300 | 10¹⁹ | −0.015 | −281 | −281 | −283 | −282 | −233 | 4.07×10¹⁷ |
| 300 | 3×10¹⁹ | +0.022 | −194 | −193 | −195 | −195 | −151 | 1.21×10¹⁸ |
| 300 | 10²⁰ | +0.080 | −111 | −111 | −113 | −113 | −77 | 3.94×10¹⁸ |
| 300 | 3×10²⁰ | +0.172 | −59 | −59 | −61 | −60 | −34 | 1.11×10¹⁹ |
| 300 | 10²¹ | +0.358 | −29 | −28 | −29 | −29 | −10 | 3.19×10¹⁹ |
| 600 | 10¹⁷ | −0.332 | −766 | −765 | −768 | −767 | −714 | 3.88×10¹⁵ |
| 600 | 3×10¹⁷ | −0.275 | −671 | −670 | −674 | −673 | −619 | 1.16×10¹⁶ |
| 600 | 10¹⁸ | −0.213 | −568 | −567 | −570 | −569 | −516 | 3.88×10¹⁶ |
| 600 | 3×10¹⁸ | −0.155 | −473 | −472 | −476 | −475 | −422 | 1.16×10¹⁷ |
| 600 | 10¹⁹ | −0.091 | −371 | −370 | −373 | −372 | −319 | 3.87×10¹⁷ |
| 600 | 3×10¹⁹ | −0.029 | −279 | −278 | −281 | −280 | −229 | 1.15×10¹⁸ |
| 600 | 10²⁰ | +0.052 | −184 | −183 | −186 | −185 | −138 | 3.78×10¹⁸ |
| 600 | 3×10²⁰ | +0.157 | −111 | −110 | −113 | −112 | −70 | 1.08×10¹⁹ |
| 600 | 10²¹ | +0.349 | −58 | −52 | −57 | −57 | −22 | 3.11×10¹⁹ |
| 900 | 10¹⁷ | −0.549 | −821 | −818 | −823 | −822 | −766 | 3.67×10¹⁵ |
| 900 | 3×10¹⁷ | −0.464 | −726 | −723 | −729 | −728 | −671 | 1.10×10¹⁶ |
| 900 | 10¹⁸ | −0.370 | −623 | −620 | −625 | −624 | −567 | 3.67×10¹⁶ |
| 900 | 3×10¹⁸ | −0.285 | −528 | −525 | −530 | −529 | −473 | 1.10×10¹⁷ |
| 900 | 10¹⁹ | −0.190 | −425 | −422 | −427 | −426 | −370 | 3.66×10¹⁷ |
| 900 | 3×10¹⁹ | −0.100 | −332 | −329 | −334 | −333 | −277 | 1.09×10¹⁸ |
| 900 | 10²⁰ | +0.008 | −233 | −230 | −235 | −234 | −180 | 3.58×10¹⁸ |
| 900 | 3×10²⁰ | +0.131 | −152 | −148 | −154 | −153 | −102 | 1.03×10¹⁹ |
| 900 | 10²¹ | +0.333 | −83 | −73 | −81 | −81 | −36 | 2.98×10¹⁹ |

With four different tenths of the k-points left out of the fit, the mean S at 300 K and 10¹⁹ electrons per cm³ is −282.2, −282.2, −282.2 and −282.2.

### Limits

The error bar on a Seebeck coefficient from the bands alone is its largest change when a tenth of the k-points is left out of the fit. That covers the sampling alone, and not the functional or the model. Along [2 0 −1] the holes' mass is over 3, so their motion that way would be by hopping, and band transport's values along it aren't to be believed. No power factor is given. It would need the static permittivity and the elastic constants of this cell from DFT. The bands are taken as rigid, and as they are at 0 K. Whether the crystal can be doped so far, or survives these temperatures, isn't decided here.
